# Simulated properties of PtPb3Cl10, polymorph S3

The nominal charges in PtPb3Cl10 are Pt +4, Pb +2 and Cl -1. A structure search gave the polymorphs and their orderings their names. “The learned potential” is the interatomic potential of that search. Our DFT code, like VASP, is a plane-wave DFT code. These logs supplement a report on the compound, whose other calculations supply the inputs that aren't derived here.

S3, an ordered state, as relaxed in r²SCAN+rVV10 with no U, in fractional coordinates:
P-1; a 6.498, b 9.065, c 13.687, α 105.7, β 96.4, γ 92.9
Pt 1b 0.000 0.000 0.500
Pt 1c 0.000 0.500 0.000
Pb 2i 0.488 0.760 0.599
Pb 2i 0.011 0.619 0.285
Pb 2i 0.526 0.220 0.081
Cl 2i 0.691 0.892 0.787
Cl 2i 0.721 0.083 0.588
Cl 2i 0.748 0.977 0.071
Cl 2i 0.213 0.051 0.657
Cl 2i 0.918 0.749 0.505
Cl 2i 0.786 0.356 0.296
Cl 2i 0.720 0.584 0.088
Cl 2i 0.662 0.483 0.611
Cl 2i 0.915 0.644 0.887
Cl 2i 0.788 0.291 0.890
Pt has 6 Cl at 2.32–2.34 Å; Pb has 5 to 7 Cl at 2.68–3.22 Å (uncounted ones from 3.27).
By those neighbours, no two Pt share an anion; the Pb polyhedra share corners and edges with one another and form sheets. All the bonds between cations and anions together form a three-dimensional network.

A calculation below may use another cell or other axes, or relax the structure again.

## Magnetism of PtPb3Cl10, polymorph S3

These runs look for the magnetic ground state. They fix a Hubbard U, try several fillings of the open shells, and go on to compare spin orders where there are any to compare.

Starting structure, polymorph S3, as r²SCAN+rVV10 relaxed it
atoms  volume (Å³ an atom)
28     27.445

Our DFT code, linear response in r²SCAN+U, polymorph S3, in a first state, with U in = Pt 4.0 eV, cell repeated 2×1×1
Crystal: 56 atoms, lattice volume = 1536.942 Å³
Pt (atom 20 and its equivalents): n₀ = 8.3909, χ₀ = -0.2395 eV⁻¹, χ = -0.1248 eV⁻¹, U = 3.838 eV
Pt (atom 21 and its equivalents): n₀ = 8.4008, χ₀ = -0.2398 eV⁻¹, χ = -0.1243 eV⁻¹, U = 3.876 eV

U by element, polymorph S3. The U used comes from the state before the last search, as the mean over that element's sites, and the last column is how far it moves when recalculated in that search's lowest state
element  U used (eV)  from             change (eV)
Pt       3.86         linear response  no usable value

Occupation-matrix control in r²SCAN+U, polymorph S3, Pt with 6 electrons: 9 of 9 starts converged, and the lowest 9 end within 1 meV an ion of each other
above lowest (eV an ion)  gap (eV)  moments (μB)
0.0000                    1.80      Pt +0.00,-0.00

Our DFT code, U-ramping in r²SCAN+U, polymorph S3 (some columns)
ramp step   1: up U = 0.0000 eV  F+E_penalty+E_count = -118300.36143980 eV  (n_scf = 17, accepted)
ramp step   2: up U = 0.2500 eV  F+E_penalty+E_count = -118300.10859514 eV  (n_scf = 7, accepted)
ramp step   3: up U = 0.5000 eV  F+E_penalty+E_count = -118299.85605832 eV  (n_scf = 8, accepted)
ramp step   4: up U = 1.0000 eV  F+E_penalty+E_count = -118299.35190002 eV  (n_scf = 9, accepted)
ramp step   5: up U = 1.5000 eV  F+E_penalty+E_count = -118298.84895180 eV  (n_scf = 9, accepted)
ramp step   6: up U = 2.2500 eV  F+E_penalty+E_count = -118298.09678194 eV  (n_scf = 9, accepted)
ramp step   7: up U = 3.0000 eV  F+E_penalty+E_count = -118297.34730951 eV  (n_scf = 9, accepted)
ramp step   8: up U = 3.7500 eV  F+E_penalty+E_count = -118296.60054796 eV  (n_scf = 9, accepted)
ramp step   9: up U = 3.8600 eV  F+E_penalty+E_count = -118296.49125267 eV  (n_scf = 7, accepted)

The routes to the ground state at that U, polymorph S3. Each is named for its start, which the run is free to leave. The fillings tried have the nominal charge's count of electrons, or one within an electron of it. Where none of them beat the state that the search began with, an element's lowest filling is that state's
route                          E (eV)         gap (eV)  moments (μB)
lowest of all                  -118296.49125  1.805     Pt +0.00,+0.00
each element's lowest filling  -118296.49125  1.805     Pt +0.00,+0.00
Our code's search              -118296.49125  1.805     Pt +0.00,+0.00
U-ramping                      -118296.49125  1.805     Pt +0.00,+0.00

### Limits

An order is the lowest only among the collinear ones that were tried, and on the one state of the open shells that they started from. Any temperature is for classical spins with fitted couplings. For an open f shell that isn't half filled, those leave out the shell's large anisotropy, and the temperature is no prediction.

## Thermal expansion and heat capacity of polymorph S3

The phonons here are calculated in the learned interatomic potential that was used for the structure search.

A harmonic crystal doesn't expand. A real one does because its frequencies change with strain, so that straining it can lower the phonons' free energy at the cost of some elastic energy. Two routes are taken. The first expands to first order about the static structure, which gives every direction. The second finds the least of the free energy over several volumes, which also gives the bulk modulus against temperature, but it keeps the static shape of the cell at each volume. Neither includes the change of frequency that the phonons' own amplitudes bring.

### Polymorph S3

The structure (P-1, 28 atoms) was taken from DFT and relaxed again in the learned potential, since phonons need a structure at rest in the forces that are used. Its volume went from 27.445 to 27.087 Å³ per atom, a change of −1.3%, and the furthest that an atom moved within the cell was 0.062 Å. The conventional cell is then a = 6.495, b = 8.996 and c = 13.613 Å, with α = 105.6°, β = 96.6° and γ = 92.7°.

The force constants come from moving each of the 28 atoms of the primitive cell by ±0.02 Å along three axes, in a supercell of 224 atoms whose shortest repeat is 19.0 Å. On a mesh of 12×8×6 wave vectors, which avoids Γ, the frequencies reach 10.75 THz and average 4.50 THz. As interpolated, the lowest is imaginary, at 0.16i THz, and the 0.03% of the modes that are imaginary or under 0.1 THz are left out of every sum.

The softest interpolated modes were calculated again in supercells that hold their wave vectors, which are given in the conventional cell's reciprocal axes.

| q | Atoms in the supercell | Lowest mode as interpolated (THz) | Calculated directly (THz) |
| --- | --- | --- | --- |
| (−1/14, −1/14, 2/7) | 392 | 0.16i | 0.26 |
| (0, 1/8, −1/4) | 224 | 0.07i | 0.26 |

The mesh's modes are spread as follows, per atom of the crystal. Each mode is divided among the elements by their shares of its kinetic energy.

| Frequency (THz) | All | Cl | Pt | Pb |
| --- | --- | --- | --- | --- |
| 0.00 to 0.36 | 0.0098 | 0.0028 | 0.0014 | 0.0056 |
| 0.36 to 0.72 | 0.0640 | 0.0170 | 0.0062 | 0.0408 |
| 0.72 to 1.08 | 0.1957 | 0.0465 | 0.0116 | 0.1376 |
| 1.08 to 1.43 | 0.1874 | 0.0587 | 0.0207 | 0.1080 |
| 1.43 to 1.79 | 0.2326 | 0.0986 | 0.0454 | 0.0887 |
| 1.79 to 2.15 | 0.1895 | 0.1007 | 0.0179 | 0.0709 |
| 2.15 to 2.51 | 0.1329 | 0.0561 | 0.0067 | 0.0701 |
| 2.51 to 2.87 | 0.0977 | 0.0638 | 0.0010 | 0.0329 |
| 2.87 to 3.23 | 0.1327 | 0.1049 | 0.0015 | 0.0263 |
| 3.23 to 3.58 | 0.1360 | 0.1183 | 0.0011 | 0.0167 |
| 3.58 to 3.94 | 0.0562 | 0.0496 | 0.0002 | 0.0063 |
| 3.94 to 4.30 | 0.1097 | 0.1046 | 0.0014 | 0.0038 |
| 4.30 to 4.66 | 0.0317 | 0.0306 | 0.0007 | 0.0004 |
| 4.66 to 5.02 | 0.2056 | 0.1988 | 0.0041 | 0.0027 |
| 5.02 to 5.38 | 0.1912 | 0.1802 | 0.0073 | 0.0037 |
| 5.38 to 5.74 | 0.1755 | 0.1575 | 0.0146 | 0.0033 |
| 5.74 to 6.09 | 0.1089 | 0.0978 | 0.0081 | 0.0030 |
| 6.09 to 6.45 | 0.0996 | 0.0898 | 0.0019 | 0.0079 |
| 6.45 to 6.81 | 0.0441 | 0.0408 | 0.0007 | 0.0027 |
| 6.81 to 7.17 | 0.0938 | 0.0860 | 0.0005 | 0.0072 |
| 7.17 to 7.53 | 0.0468 | 0.0445 | 0.0001 | 0.0022 |
| 7.53 to 7.89 | 0.0289 | 0.0273 | 0.0001 | 0.0015 |
| 7.89 to 8.24 | 0.0007 | 0.0007 | 0.0000 | 0.0001 |
| 9.32 to 9.68 | 0.0518 | 0.0518 | 0.0000 | 0.0000 |
| 9.68 to 10.04 | 0.0988 | 0.0965 | 0.0023 | 0.0000 |
| 10.04 to 10.39 | 0.2065 | 0.1571 | 0.0491 | 0.0003 |
| 10.39 to 10.75 | 0.0714 | 0.0619 | 0.0095 | 0.0001 |

#### Heat capacity and entropy

With x = hν/kT, a mode adds k·x²eˣ/(eˣ − 1)² to the heat capacity, k[x/(eˣ − 1) − ln(1 − e⁻ˣ)] to the entropy, and hν/2 + kT ln(1 − e⁻ˣ) to the free energy. These are averaged over the mesh, and given per atom. The mean square frequency is 28.99 THz², which corresponds to a Debye temperature of (h/k)·√(5⟨ν²⟩/3) = 334 K.

| T (K) | Free energy (meV) | Energy (meV) | Entropy (k) | Cv (k) | Cv (J/(g K)) |
| --- | --- | --- | --- | --- | --- |
| 0 | 27.93 | 27.93 | 0.0000 | 0.0000 | 0.0000 |
| 30 | 27.52 | 28.71 | 0.4587 | 0.7373 | 0.0733 |
| 40 | 27.02 | 29.46 | 0.7072 | 0.9982 | 0.0992 |
| 50 | 26.30 | 30.42 | 0.9555 | 1.2318 | 0.1224 |
| 75 | 23.60 | 33.61 | 1.5498 | 1.7064 | 0.1696 |
| 100 | 19.67 | 37.68 | 2.0898 | 2.0437 | 0.2031 |
| 125 | 14.63 | 42.35 | 2.5728 | 2.2794 | 0.2266 |
| 150 | 8.62 | 47.45 | 3.0038 | 2.4450 | 0.2430 |
| 200 | −5.96 | 58.47 | 3.7383 | 2.6490 | 0.2633 |
| 250 | −23.41 | 70.14 | 4.3426 | 2.7613 | 0.2744 |
| 300 | −43.25 | 82.20 | 4.8524 | 2.8283 | 0.2811 |
| 350 | −65.12 | 94.48 | 5.2919 | 2.8709 | 0.2853 |
| 400 | −88.77 | 106.92 | 5.6772 | 2.8996 | 0.2882 |
| 450 | −113.98 | 119.46 | 6.0200 | 2.9197 | 0.2902 |
| 500 | −140.60 | 132.07 | 6.3284 | 2.9344 | 0.2916 |
| 600 | −197.51 | 157.45 | 6.8652 | 2.9537 | 0.2936 |
| 700 | −258.69 | 182.96 | 7.3215 | 2.9656 | 0.2947 |
| 800 | −323.53 | 208.55 | 7.7181 | 2.9734 | 0.2955 |
| 900 | −391.57 | 234.19 | 8.0686 | 2.9787 | 0.2961 |
| 1000 | −462.48 | 259.88 | 8.3827 | 2.9826 | 0.2964 |

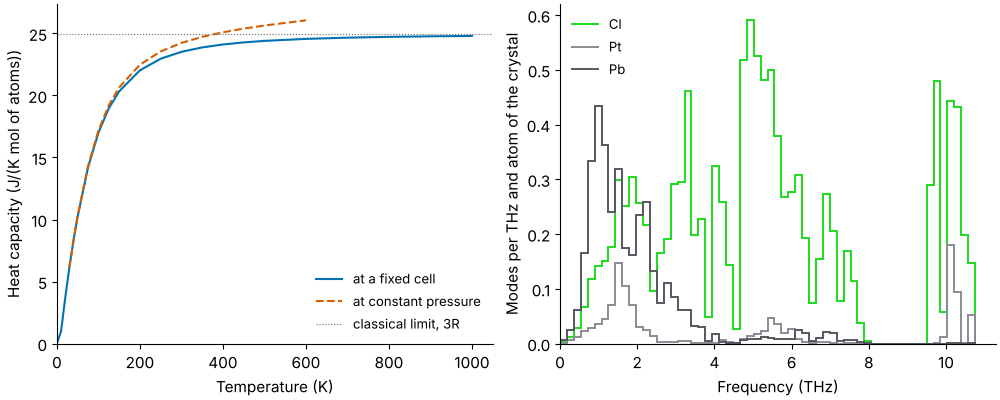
The lattice's heat capacity in S3 (left), and the density of the phonons from which it comes, divided among the elements by their shares of each mode's kinetic energy (right). The curve at constant pressure ends before the strain from warming passes 1.7% in the mean or 3% in one direction.

#### Stiffness

The cell was strained by ±0.6% in each of the six Voigt directions, with shears as engineering strains, and its atoms were relaxed each time. x, y and z are the Cartesian axes in which the conventional cell's unit vectors are a = (1.000, 0.000, 0.000), b = (−0.048, 0.999, 0.000), c = (−0.115, −0.275, 0.955). Stresses are in GPa, and positive in tension.

| Strain | xx | yy | zz | yz | xz | xy | Energy (meV/atom) | Largest shift (Å) |
| --- | --- | --- | --- | --- | --- | --- | --- | --- |
| +xx | 0.149 | 0.085 | 0.083 | −0.010 | −0.009 | −0.012 | 0.078 | 0.020 |
| −xx | −0.157 | −0.089 | −0.088 | 0.010 | 0.009 | 0.013 | 0.079 | 0.021 |
| +yy | 0.084 | 0.202 | 0.104 | −0.001 | 0.003 | −0.011 | 0.105 | 0.022 |
| −yy | −0.089 | −0.213 | −0.110 | 0.001 | −0.003 | 0.012 | 0.109 | 0.023 |
| +zz | 0.082 | 0.104 | 0.208 | −0.017 | 0.006 | 0.008 | 0.106 | 0.017 |
| −zz | −0.088 | −0.110 | −0.218 | 0.017 | −0.007 | −0.008 | 0.111 | 0.017 |
| +yz | −0.011 | −0.002 | −0.017 | 0.052 | 0.006 | −0.006 | 0.028 | 0.017 |
| −yz | 0.009 | 0.001 | 0.016 | −0.051 | −0.004 | 0.005 | 0.028 | 0.017 |
| +xz | −0.010 | 0.002 | 0.006 | 0.006 | 0.050 | −0.008 | 0.027 | 0.011 |
| −xz | 0.008 | −0.003 | −0.007 | −0.005 | −0.050 | 0.008 | 0.027 | 0.011 |
| +xy | −0.013 | −0.013 | 0.008 | −0.005 | −0.008 | 0.070 | 0.037 | 0.013 |
| −xy | 0.011 | 0.011 | −0.008 | 0.005 | 0.008 | −0.069 | 0.037 | 0.013 |

Each column of the stiffness is the difference between two such stresses over 0.012. So C₁₁ = (0.149 − (−0.157))/0.012 = 25.5 GPa. Making the matrix symmetric and giving it the relaxed structure's symmetry changes no entry by more than 0.1 GPa.

| C (GPa) | xx | yy | zz | yz | xz | xy |
| --- | --- | --- | --- | --- | --- | --- |
| xx | 25.5 | 14.5 | 14.2 | −1.6 | −1.5 | −2.1 |
| yy | 14.5 | 34.6 | 17.9 | −0.2 | 0.4 | −1.9 |
| zz | 14.2 | 17.9 | 35.5 | −2.8 | 1.1 | 1.4 |
| yz | −1.6 | −0.2 | −2.8 | 8.6 | 0.8 | −0.9 |
| xz | −1.5 | 0.4 | 1.1 | 0.8 | 8.3 | −1.3 |
| xy | −2.1 | −1.9 | 1.4 | −0.9 | −1.3 | 11.6 |

Its least eigenvalue is 6.8 GPa, so it resists every strain. Its inverse is the compliance S, and one over the sum of S's upper left nine entries is the static bulk modulus under even pressure, 19.7 GPa.

#### Grüneisen parameters

The force constants were calculated again in each of the twelve strained cells. A mode with eigenvector e and angular frequency ω then has γᵢ = −⟨e|∂D/∂εᵢ|e⟩/(2ω²) = −∂ln ω/∂εᵢ, where D is the dynamical matrix, and its volume parameter is the mean of γ along x, y and z. The optical modes at Γ are these. Modes within 0.005 THz share their mean. No separate long-range electric term is added to the phonons, so the splitting of longitudinal from transverse optical modes is missing at Γ and rough near it.

| Mode | THz | Mostly | γ xx | γ yy | γ zz | γ volume |
| --- | --- | --- | --- | --- | --- | --- |
| 4 | 0.79 | Pb 60% | 0.07 | 1.35 | 0.26 | 0.56 |
| 5 | 0.87 | Pb 76% | 2.21 | 2.15 | 1.20 | 1.85 |
| 6 | 0.89 | Pb 58% | 1.90 | 2.42 | 0.85 | 1.72 |
| 7 | 0.93 | Pb 78% | 2.84 | 5.12 | 1.56 | 3.17 |
| 8 | 1.04 | Pb 92% | 1.71 | 1.17 | 1.41 | 1.43 |
| 9 | 1.07 | Pb 89% | 1.94 | 1.98 | 1.53 | 1.82 |
| 10 | 1.18 | Pb 65% | 1.55 | 1.60 | 2.55 | 1.90 |
| 11 | 1.21 | Cl 56% | −0.36 | 0.93 | 0.56 | 0.38 |
| 12 | 1.36 | Cl 41% | 2.42 | 2.71 | 2.74 | 2.62 |
| 13 | 1.40 | Cl 35% | 3.45 | 6.62 | 2.71 | 4.26 |
| 14 | 1.44 | Pb 45% | 2.50 | 1.32 | 1.24 | 1.69 |
| 15 | 1.46 | Cl 62% | −0.47 | 1.40 | 0.45 | 0.46 |
| 16 | 1.51 | Cl 40% | 0.91 | 2.11 | 0.38 | 1.13 |
| 17 | 1.52 | Pb 71% | 0.47 | 0.59 | 0.87 | 0.64 |
| 18 | 1.64 | Pb 52% | 0.98 | 2.87 | 1.25 | 1.70 |
| 19 | 1.73 | Pt 44% | 1.48 | 1.51 | 3.41 | 2.13 |
| 20 | 1.74 | Cl 84% | 3.37 | 3.41 | 3.13 | 3.30 |
| 21 | 1.77 | Cl 70% | 2.56 | 2.38 | 1.84 | 2.26 |
| 22 | 1.96 | Pb 62% | 0.83 | 1.22 | 1.82 | 1.29 |
| 23 | 1.96 | Pb 62% | 0.83 | 1.22 | 1.82 | 1.29 |
| 24 | 2.05 | Cl 59% | 1.44 | 1.81 | 1.98 | 1.75 |
| 25 | 2.09 | Cl 57% | 0.71 | 2.05 | 1.59 | 1.45 |
| 26 | 2.11 | Cl 56% | 1.07 | 0.95 | 2.11 | 1.37 |
| 27 | 2.24 | Pb 65% | 0.74 | 1.29 | 2.86 | 1.63 |
| 28 | 2.38 | Pb 62% | 2.06 | 1.58 | 1.05 | 1.56 |
| 29 | 2.63 | Cl 63% | 2.18 | 2.57 | 1.63 | 2.13 |
| 30 | 2.75 | Cl 64% | 2.32 | 2.47 | 2.00 | 2.27 |
| 31 | 2.79 | Pb 63% | 0.97 | 1.49 | 1.07 | 1.18 |
| 32 | 2.94 | Cl 90% | 3.32 | 1.78 | 2.64 | 2.58 |
| 33 | 3.04 | Cl 79% | 1.36 | 1.20 | 1.39 | 1.32 |
| 34 | 3.10 | Cl 91% | 1.00 | 1.00 | 2.02 | 1.34 |
| 35 | 3.34 | Cl 93% | 1.42 | 1.04 | 2.34 | 1.60 |
| 36 | 3.35 | Cl 94% | 2.52 | 2.53 | 2.42 | 2.49 |
| 37 | 3.36 | Cl 75% | 2.04 | 1.24 | 1.58 | 1.62 |
| 38 | 3.46 | Cl 93% | 2.05 | 1.82 | 1.98 | 1.95 |
| 39 | 3.49 | Cl 82% | 1.35 | 1.65 | 0.25 | 1.08 |
| 40 | 3.79 | Cl 86% | 0.86 | 1.69 | 1.02 | 1.19 |
| 41 | 3.96 | Cl 92% | 1.16 | 1.08 | 1.42 | 1.22 |
| 42 | 4.08 | Cl 97% | 1.02 | 0.96 | 1.65 | 1.21 |
| 43 | 4.25 | Cl 97% | 0.78 | 0.93 | 0.64 | 0.78 |
| 44 | 4.28 | Cl 98% | 0.66 | 0.49 | 0.96 | 0.70 |
| 45 | 4.59 | Cl 96% | 0.48 | 1.30 | 0.93 | 0.90 |
| 46 | 4.76 | Cl 98% | 0.81 | 0.75 | 0.82 | 0.79 |
| 47 | 4.77 | Cl 94% | 0.81 | 0.75 | 0.82 | 0.79 |
| 48 | 4.90 | Cl 99% | 1.20 | 0.56 | 0.78 | 0.85 |
| 49 | 5.01 | Cl 99% | 0.60 | 1.16 | 0.91 | 0.89 |
| 50 | 5.03 | Cl 96% | 1.20 | 1.19 | 0.53 | 0.97 |
| 51 | 5.08 | Cl 87% | 0.65 | 0.30 | 0.56 | 0.50 |
| 52 | 5.16 | Cl 98% | 1.07 | 0.84 | 0.72 | 0.88 |
| 53 | 5.21 | Cl 98% | 0.69 | 0.87 | 0.70 | 0.75 |
| 54 | 5.22 | Cl 85% | 0.69 | 0.87 | 0.70 | 0.75 |
| 55 | 5.29 | Cl 94% | 0.73 | 0.84 | 1.03 | 0.87 |
| 56 | 5.34 | Cl 98% | 1.06 | 0.83 | 0.94 | 0.94 |
| 57 | 5.43 | Cl 82% | 0.38 | 0.58 | 0.16 | 0.37 |
| 58 | 5.53 | Cl 99% | 0.57 | 0.67 | 0.80 | 0.68 |
| 59 | 5.57 | Cl 84% | 0.33 | 0.71 | 0.59 | 0.54 |
| 60 | 5.65 | Cl 88% | 0.37 | 0.78 | 0.89 | 0.68 |
| 61 | 5.73 | Cl 84% | 0.49 | 0.48 | 0.71 | 0.56 |
| 62 | 5.90 | Cl 93% | 0.74 | 0.70 | 1.14 | 0.86 |
| 63 | 5.99 | Cl 91% | 1.00 | 1.14 | 0.39 | 0.84 |
| 64 | 6.03 | Cl 96% | 0.94 | 0.94 | 0.99 | 0.96 |
| 65 | 6.09 | Cl 88% | 0.17 | 0.22 | 0.67 | 0.35 |
| 66 | 6.27 | Cl 90% | 0.43 | 0.27 | 0.67 | 0.46 |
| 67 | 6.52 | Cl 90% | 0.36 | 0.37 | 0.59 | 0.44 |
| 68 | 6.75 | Cl 93% | 0.42 | 0.34 | 0.42 | 0.40 |
| 69 | 6.95 | Cl 92% | 0.19 | 0.42 | −0.21 | 0.14 |
| 70 | 7.02 | Cl 90% | 0.27 | 0.34 | 0.08 | 0.23 |
| 71 | 7.46 | Cl 97% | 0.67 | 0.81 | 0.56 | 0.68 |
| 72 | 7.72 | Cl 95% | 0.61 | 0.60 | 0.42 | 0.54 |
| 73 | 9.62 | Cl 100% | 0.07 | 0.18 | 0.12 | 0.12 |
| 74 | 9.67 | Cl 100% | 0.04 | 0.08 | 0.16 | 0.09 |
| 75 | 9.84 | Cl 100% | 0.14 | 0.26 | 0.16 | 0.19 |
| 76 | 9.86 | Cl 100% | 0.28 | 0.20 | 0.22 | 0.23 |
| 77 | 10.00 | Cl 70% | 0.20 | 0.08 | 0.11 | 0.13 |
| 78 | 10.07 | Cl 71% | 0.15 | 0.12 | 0.21 | 0.16 |
| 79 | 10.13 | Cl 71% | 0.24 | 0.24 | 0.08 | 0.19 |
| 80 | 10.19 | Cl 71% | −0.06 | 0.24 | 0.30 | 0.16 |
| 81 | 10.27 | Cl 100% | 0.22 | 0.21 | 0.18 | 0.20 |
| 82 | 10.31 | Cl 71% | 0.24 | 0.15 | 0.15 | 0.18 |
| 83 | 10.43 | Cl 100% | 0.37 | 0.36 | 0.36 | 0.36 |
| 84 | 10.73 | Cl 74% | 0.52 | 0.54 | 0.66 | 0.57 |

Over the whole mesh, with the branches numbered by frequency at each wave vector:

| Branch | Range (THz) | Mean γ | Its standard deviation | Heat capacity at 300 K (k) | Mostly |
| --- | --- | --- | --- | --- | --- |
| 1 | 0.16i to 0.76 | 2.55 | 2.04 | 0.979 | Pb 64% |
| 2 | 0.07 to 0.81 | 2.35 | 0.78 | 0.996 | Pb 65% |
| 3 | 0.24 to 0.90 | 2.20 | 0.61 | 0.999 | Pb 67% |
| 4 | 0.62 to 0.93 | 1.87 | 0.51 | 0.999 | Pb 70% |
| 5 | 0.73 to 1.01 | 1.89 | 0.41 | 0.998 | Pb 71% |
| 6 | 0.86 to 1.05 | 1.96 | 0.48 | 0.998 | Pb 70% |
| 7 | 0.91 to 1.12 | 1.72 | 0.47 | 0.998 | Pb 69% |
| 8 | 0.99 to 1.16 | 1.49 | 0.57 | 0.998 | Pb 69% |
| 9 | 1.04 to 1.23 | 1.67 | 0.45 | 0.997 | Pb 71% |
| 10 | 1.11 to 1.27 | 1.66 | 0.44 | 0.997 | Pb 66% |
| 11 | 1.20 to 1.39 | 1.16 | 0.60 | 0.997 | Pb 51% |
| 12 | 1.27 to 1.43 | 1.62 | 0.58 | 0.996 | Pb 50% |
| 13 | 1.32 to 1.52 | 1.87 | 0.54 | 0.996 | Pb 47% |
| 14 | 1.39 to 1.55 | 1.99 | 0.58 | 0.995 | Pb 41% |
| 15 | 1.44 to 1.59 | 1.98 | 0.61 | 0.995 | Cl 41% |
| 16 | 1.49 to 1.63 | 1.92 | 0.49 | 0.995 | Cl 40% |
| 17 | 1.53 to 1.68 | 1.95 | 0.52 | 0.994 | Pb 40% |
| 18 | 1.58 to 1.74 | 1.97 | 0.38 | 0.994 | Cl 44% |
| 19 | 1.59 to 1.80 | 1.94 | 0.42 | 0.994 | Cl 46% |
| 20 | 1.72 to 1.88 | 2.17 | 0.36 | 0.993 | Cl 59% |
| 21 | 1.77 to 1.93 | 2.04 | 0.40 | 0.993 | Cl 62% |
| 22 | 1.85 to 1.98 | 1.54 | 0.25 | 0.992 | Cl 51% |
| 23 | 1.96 to 2.09 | 1.63 | 0.24 | 0.991 | Pb 48% |
| 24 | 2.03 to 2.16 | 1.64 | 0.29 | 0.991 | Cl 50% |
| 25 | 2.06 to 2.23 | 1.58 | 0.41 | 0.990 | Cl 52% |
| 26 | 2.12 to 2.29 | 1.30 | 0.36 | 0.990 | Cl 49% |
| 27 | 2.20 to 2.37 | 1.33 | 0.37 | 0.989 | Pb 58% |
| 28 | 2.29 to 2.49 | 1.23 | 0.35 | 0.988 | Pb 59% |
| 29 | 2.40 to 2.70 | 2.13 | 0.44 | 0.986 | Cl 63% |
| 30 | 2.51 to 2.75 | 2.08 | 0.39 | 0.985 | Cl 71% |
| 31 | 2.71 to 2.83 | 1.52 | 0.29 | 0.984 | Cl 60% |
| 32 | 2.84 to 2.95 | 1.91 | 0.34 | 0.982 | Cl 74% |
| 33 | 2.93 to 3.07 | 1.35 | 0.16 | 0.981 | Cl 78% |
| 34 | 3.04 to 3.13 | 1.51 | 0.18 | 0.980 | Cl 82% |
| 35 | 3.10 to 3.34 | 2.09 | 0.13 | 0.978 | Cl 85% |
| 36 | 3.16 to 3.37 | 1.82 | 0.20 | 0.977 | Cl 86% |
| 37 | 3.30 to 3.42 | 2.07 | 0.29 | 0.976 | Cl 89% |
| 38 | 3.36 to 3.49 | 1.74 | 0.18 | 0.976 | Cl 86% |
| 39 | 3.45 to 3.71 | 1.25 | 0.13 | 0.973 | Cl 86% |
| 40 | 3.60 to 3.79 | 1.33 | 0.09 | 0.971 | Cl 88% |
| 41 | 3.92 to 4.06 | 1.28 | 0.09 | 0.967 | Cl 93% |
| 42 | 4.03 to 4.17 | 1.21 | 0.06 | 0.965 | Cl 95% |
| 43 | 4.25 to 4.30 | 0.68 | 0.05 | 0.962 | Cl 97% |
| 44 | 4.28 to 4.33 | 0.67 | 0.06 | 0.961 | Cl 97% |
| 45 | 4.60 to 4.76 | 0.72 | 0.09 | 0.954 | Cl 97% |
| 46 | 4.70 to 4.80 | 0.69 | 0.07 | 0.953 | Cl 97% |
| 47 | 4.77 to 4.90 | 0.84 | 0.08 | 0.952 | Cl 97% |
| 48 | 4.82 to 4.96 | 0.86 | 0.08 | 0.951 | Cl 97% |
| 49 | 4.88 to 5.01 | 0.88 | 0.11 | 0.949 | Cl 96% |
| 50 | 4.94 to 5.06 | 0.81 | 0.11 | 0.948 | Cl 96% |
| 51 | 4.99 to 5.11 | 0.79 | 0.11 | 0.947 | Cl 95% |
| 52 | 5.05 to 5.16 | 0.79 | 0.12 | 0.946 | Cl 95% |
| 53 | 5.11 to 5.26 | 0.76 | 0.07 | 0.945 | Cl 94% |
| 54 | 5.19 to 5.35 | 0.67 | 0.12 | 0.943 | Cl 93% |
| 55 | 5.25 to 5.42 | 0.74 | 0.09 | 0.942 | Cl 94% |
| 56 | 5.29 to 5.49 | 0.65 | 0.13 | 0.940 | Cl 91% |
| 57 | 5.41 to 5.53 | 0.64 | 0.11 | 0.939 | Cl 90% |
| 58 | 5.47 to 5.58 | 0.62 | 0.07 | 0.937 | Cl 90% |
| 59 | 5.52 to 5.69 | 0.66 | 0.06 | 0.936 | Cl 89% |
| 60 | 5.59 to 5.75 | 0.68 | 0.06 | 0.934 | Cl 89% |
| 61 | 5.67 to 5.85 | 0.69 | 0.07 | 0.932 | Cl 91% |
| 62 | 5.82 to 6.02 | 0.73 | 0.10 | 0.929 | Cl 90% |
| 63 | 5.92 to 6.06 | 0.75 | 0.12 | 0.927 | Cl 88% |
| 64 | 6.02 to 6.26 | 0.61 | 0.17 | 0.923 | Cl 91% |
| 65 | 6.09 to 6.30 | 0.63 | 0.16 | 0.921 | Cl 91% |
| 66 | 6.19 to 6.44 | 0.37 | 0.12 | 0.918 | Cl 89% |
| 67 | 6.52 to 6.93 | 0.52 | 0.07 | 0.910 | Cl 93% |
| 68 | 6.61 to 6.95 | 0.44 | 0.10 | 0.907 | Cl 92% |
| 69 | 6.93 to 7.02 | 0.28 | 0.10 | 0.902 | Cl 91% |
| 70 | 6.97 to 7.28 | 0.28 | 0.11 | 0.900 | Cl 91% |
| 71 | 7.24 to 7.65 | 0.63 | 0.06 | 0.890 | Cl 96% |
| 72 | 7.39 to 7.92 | 0.60 | 0.04 | 0.885 | Cl 95% |
| 73 | 9.61 to 9.63 | 0.14 | 0.01 | 0.824 | Cl 100% |
| 74 | 9.66 to 9.69 | 0.09 | 0.00 | 0.822 | Cl 100% |
| 75 | 9.83 to 9.85 | 0.19 | 0.00 | 0.817 | Cl 100% |
| 76 | 9.84 to 9.86 | 0.22 | 0.01 | 0.816 | Cl 100% |
| 77 | 10.00 to 10.12 | 0.12 | 0.01 | 0.810 | Cl 71% |
| 78 | 10.05 to 10.16 | 0.15 | 0.02 | 0.808 | Cl 71% |
| 79 | 10.12 to 10.25 | 0.17 | 0.02 | 0.806 | Cl 71% |
| 80 | 10.18 to 10.28 | 0.17 | 0.01 | 0.804 | Cl 73% |
| 81 | 10.22 to 10.29 | 0.19 | 0.01 | 0.803 | Cl 90% |
| 82 | 10.26 to 10.37 | 0.20 | 0.02 | 0.802 | Cl 79% |
| 83 | 10.41 to 10.43 | 0.36 | 0.00 | 0.797 | Cl 100% |
| 84 | 10.70 to 10.75 | 0.58 | 0.01 | 0.787 | Cl 74% |

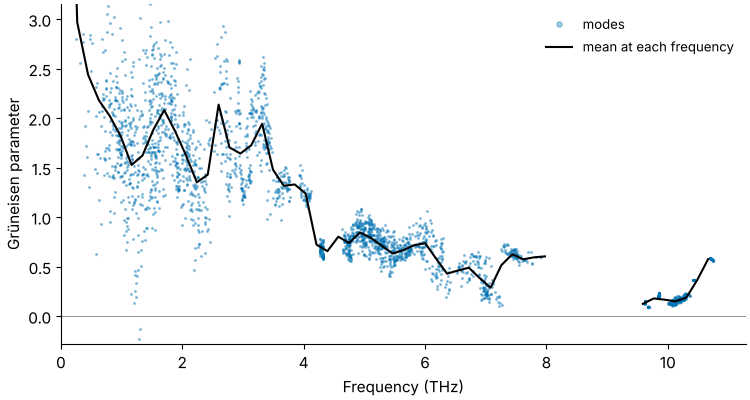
The volume Grüneisen parameters of 2,500 modes of S3 picked at random from the mesh, of which 15 lie outside the plot. A positive one softens as the crystal swells. Modes with a negative one hold 0.0% of the heat capacity at 300 K.

#### Expansion to first order

Warming at a fixed cell builds up a thermal pressure, positive in compression, whose slope with temperature is Σ c·γᵢ/V over the modes, where c is a mode's heat capacity. Letting the cell yield turns that into α = S·Σ c·γ/V. At 300 K, Cv = 2.8283 k per atom and V = 27.087 Å³ per atom, so Cv/V = 1.4416 MPa/K.

| Direction | γ, weighted by heat capacity | Thermal pressure's slope (MPa/K) | α (10⁻⁶/K) |
| --- | --- | --- | --- |
| xx | 1.186 | 1.710 | 42.17 |
| yy | 1.251 | 1.804 | 27.11 |
| zz | 1.094 | 1.577 | 14.17 |
| yz | −0.112 | −0.161 | −4.51 |
| xz | −0.111 | −0.160 | −15.12 |
| xy | −0.099 | −0.143 | −4.12 |

The first three add up to a volume coefficient of 83.5×10⁻⁶/K, and the shears are engineering strains. The tensor's principal values are 11.8, 27.5, 44.2×10⁻⁶/K. Zero-point motion alone swells the static cell by 0.60% in volume. The heat capacity at constant pressure adds T·V·α·C·α, which is 0.0866 k per atom at 300 K.

| T (K) | γ = αBV/Cv | α along a (10⁻⁶/K) | along b | along c | α volume | Volume over the static one (%) | Cp (J/(K mol of atoms)) |
| --- | --- | --- | --- | --- | --- | --- | --- |
| 30 | 1.766 | 20.37 | 13.32 | 4.36 | 33.70 | 0.644 | 6.143 |
| 40 | 1.683 | 24.73 | 16.18 | 7.09 | 43.48 | 0.683 | 8.327 |
| 50 | 1.602 | 28.07 | 18.28 | 9.26 | 51.09 | 0.730 | 10.289 |
| 75 | 1.442 | 33.55 | 21.73 | 12.83 | 63.68 | 0.875 | 14.295 |
| 100 | 1.339 | 36.65 | 23.72 | 14.81 | 70.82 | 1.044 | 17.167 |
| 125 | 1.273 | 38.52 | 24.93 | 15.99 | 75.11 | 1.227 | 19.197 |
| 150 | 1.230 | 39.71 | 25.71 | 16.73 | 77.84 | 1.418 | 20.643 |
| 200 | 1.180 | 41.07 | 26.61 | 17.56 | 80.94 | 1.816 | 22.477 |
| 250 | 1.155 | 41.77 | 27.07 | 17.99 | 82.54 | 2.225 | 23.546 |
| 300 | 1.140 | 42.17 | 27.34 | 18.23 | 83.46 | 2.641 | 24.236 |
| 350 | 1.131 | 42.42 | 27.51 | 18.38 | 84.03 | 3.059 | 24.721 |
| 400 | 1.125 | 42.59 | 27.62 | 18.48 | 84.41 | 3.481 | 25.090 |
| 450 | 1.120 | 42.71 | 27.69 | 18.55 | 84.67 | 3.903 | 25.387 |
| 500 | 1.117 | 42.79 | 27.75 | 18.60 | 84.87 | 4.327 | 25.637 |
| 600 | 1.113 | 42.90 | 27.82 | 18.67 | 85.12 | 5.177 | 26.055 |

Under 30 K the mesh is too coarse for the few modes that count. By 700 K the strain from warming has passed 1.7% in the mean or 3% in one direction, and a theory of first order gives no value.

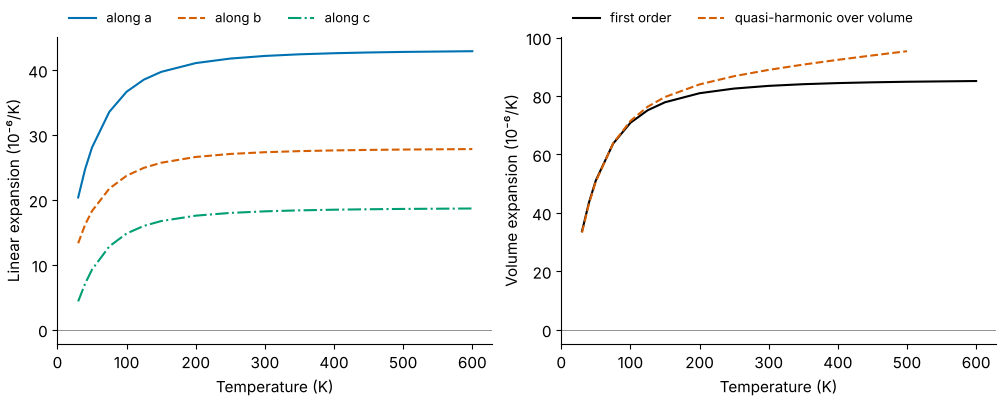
The coefficients of thermal expansion of S3, along the conventional cell's axes to first order (left) and of its volume (right). The first-order curves end before the strain from warming passes 1.7% in the mean or 3% in one direction. The quasi-harmonic curve ends where its least free energy leaves the volumes in the fit, or at 1,000 K.

#### The quasi-harmonic approximation over volume

At each of these volumes the cell's shape and the atoms were relaxed in the static potential, and the phonons were calculated again. Energies are in meV per atom, the static one being measured from the static minimum.

| Change (%) | Volume (Å³/atom) | Static energy | Static pressure (GPa) | Lowest mode (THz) | Mean (THz) | Phonons' free energy at 0 K | 300 K | 600 K | 900 K | In the fit |
| --- | --- | --- | --- | --- | --- | --- | --- | --- | --- | --- |
| −3.5 | 26.139 | 2.21 | 0.776 | 0.15i | 4.624 | 28.68 | −40.20 | −191.56 | −382.69 | yes |
| −2.0 | 26.545 | 0.70 | 0.422 | 0.15i | 4.570 | 28.35 | −41.51 | −194.12 | −386.51 | yes |
| −1.0 | 26.816 | 0.17 | 0.204 | 0.16i | 4.536 | 28.14 | −42.36 | −195.76 | −388.96 | yes |
| 0.0 | 27.087 | 0.00 | 0.000 | 0.16i | 4.503 | 27.93 | −43.25 | −197.51 | −391.57 | yes |
| 1.0 | 27.358 | 0.16 | −0.190 | 0.16i | 4.471 | 27.74 | −44.10 | −199.18 | −394.06 | yes |
| 2.0 | 27.629 | 0.63 | −0.365 | 0.18i | 4.441 | 27.55 | −44.93 | −200.80 | −396.48 | yes |
| 3.5 | 28.035 | 1.87 | −0.601 | 0.20i | 4.398 | 27.28 | −46.20 | −203.28 | −400.16 | yes |
| 5.0 | 28.441 | 3.65 | −0.801 | 0.22i | 4.361 | 27.05 | −47.30 | −205.44 | −403.38 | yes |
| 7.0 | 28.983 | 6.74 | −1.018 | 0.27i | 4.313 | 26.76 | −48.84 | −208.44 | −407.84 | no |
| 9.5 | 29.660 | 11.52 | −1.228 | 0.28i | 4.261 | 26.44 | −50.72 | −212.10 | −413.27 | no |

Modes that are imaginary or under 0.1 THz are left out of the sums, and take their entropy with them. So the fit uses the longest run of volumes round the static one in which a real lowest mode keeps a third of its frequency, the share that is left out changes by under 0.05%, the cell relaxed, and the results lie on smooth curves.

The static energy is fitted by a third-order Birch–Murnaghan curve, which gives the calculated pressures within 0.01 GPa, and the phonons' free energy by a parabola, which misses it at 300 K by at most 0.052 meV per atom. Their sum F is least at the equilibrium volume. There B = V·∂²F/∂V², α = (∂s/∂V)/B with s the entropy, and Cp = Cv + T·V·B·α².

| T (K) | Volume (Å³/atom) | B (GPa) | α volume (10⁻⁶/K) | The same to first order | Cp (J/(K mol of atoms)) |
| --- | --- | --- | --- | --- | --- |
| 0 | 27.2483 | 19.3 | 0.0 | 0.0 | 0.000 |
| 50 | 27.2828 | 19.1 | 50.8 | 51.1 | 10.357 |
| 75 | 27.3225 | 18.9 | 63.8 | 63.7 | 14.357 |
| 100 | 27.3691 | 18.7 | 71.5 | 70.8 | 17.218 |
| 125 | 27.4198 | 18.5 | 76.3 | 75.1 | 19.237 |
| 150 | 27.4733 | 18.3 | 79.7 | 77.8 | 20.672 |
| 200 | 27.5862 | 17.9 | 84.0 | 80.9 | 22.488 |
| 250 | 27.7041 | 17.5 | 86.8 | 82.5 | 23.544 |
| 300 | 27.8262 | 17.1 | 88.9 | 83.5 | 24.224 |
| 350 | 27.9517 | 16.7 | 90.7 | 84.0 | 24.704 |
| 400 | 28.0800 | 16.3 | 92.4 | 84.4 | 25.069 |
| 450 | 28.2107 | 15.9 | 93.9 | 84.7 | 25.365 |
| 500 | 28.3448 | 15.6 | 95.3 | 84.9 | 25.617 |

By 600 K the least free energy has left the volumes in the fit, and no value is given.

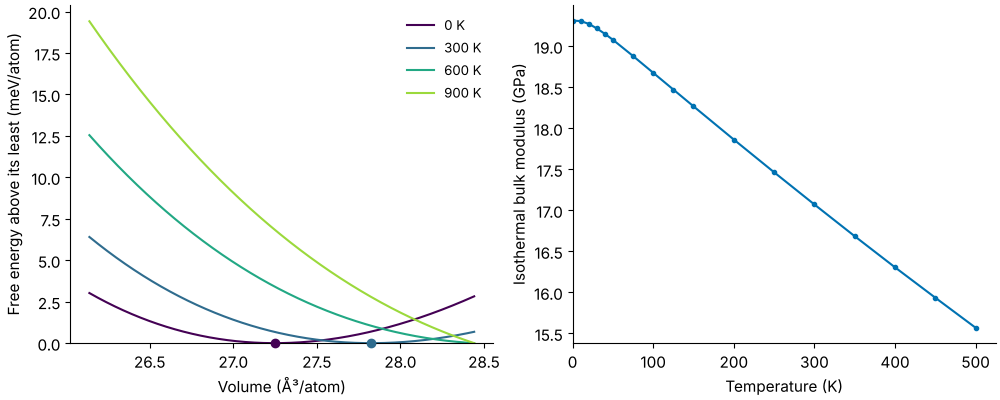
The fitted quasi-harmonic free energy of S3 against volume, each curve measured from its own lowest value, with a dot on each minimum that lies inside the range (left). The bulk modulus is the curvature at the minimum (right).

#### Error bars

The first-order calculation was repeated with a supercell of 112 atoms, a mesh of 8×6×4 and strains of ±1.0%. Its lowest mode is 0.23i THz. At 300 K the two runs give the following.

| Run | α along a (10⁻⁶/K) | along b | along c | α volume | γ = αBV/Cv | Static B (GPa) | Cp (J/(K mol of atoms)) | Entropy (J/(K mol of atoms)) |
| --- | --- | --- | --- | --- | --- | --- | --- | --- |
| Main | 42.17 | 27.34 | 18.23 | 83.46 | 1.14 | 19.69 | 24.24 | 40.35 |
| Repeated | 40.21 | 26.94 | 21.62 | 86.14 | 1.18 | 19.69 | 24.27 | 40.38 |

The fit over volume was repeated without an outer volume.

| Fit | B (GPa) | α volume (10⁻⁶/K) |
| --- | --- | --- |
| All volumes | 17.07 | 88.93 |
| Without the smallest | 17.29 | 87.44 |
| Without the largest | 16.77 | 93.55 |

| Value | Source | Arithmetic | Change |
| --- | --- | --- | --- |
| Volume expansion, first order (10⁻⁶/K) | supercell, mesh and strain | 86.14 − 83.46 | 2.68 |
| Volume expansion, first order (10⁻⁶/K) | the two theories | 88.93 − 83.46 | 5.47 |
| Volume expansion, quasi-harmonic over volume (10⁻⁶/K) | the two theories | 83.46 − 88.93 | −5.47 |
| Volume expansion, quasi-harmonic over volume (10⁻⁶/K) | the fit's range | 93.55 − 88.93 | 4.62 |
| Grüneisen parameter, αBV/Cv | supercell, mesh and strain | 1.18 − 1.14 | 0.04 |
| Grüneisen parameter, αBV/Cv | the two theories | 5.47 × 0.0137, which is BV/Cv in 10⁶ K | 0.07 |
| Cp (J/(K mol of atoms)) | supercell, mesh and strain | 24.27 − 24.24 | 0.03 |
| Cp (J/(K mol of atoms)) | the expansion's bar | 2 × 6.09/83.46 × 0.72, which is Cp − Cv | 0.11 |
| Vibrational entropy (J/(K mol of atoms)) | supercell, mesh and strain | 40.38 − 40.35 | 0.03 |
| Static bulk modulus (GPa) | supercell, mesh and strain | 19.69 − 19.69 | 0.00 |
| Bulk modulus, quasi-harmonic over volume (GPa) | the fit's range | 16.77 − 17.07 | −0.30 |

A value's bar is the root of the sum of the squares of its changes, and at least one in the last place that is printed.

### The polymorph's values

| At 300 K | Value | Error bar | The bar covers |
| --- | --- | --- | --- |
| Volume expansion, first order (10⁻⁶/K) | 83.5 | ±6.1 | supercell, mesh and strain; the two theories |
| Volume expansion, quasi-harmonic over volume (10⁻⁶/K) | 88.9 | ±7.2 | the two theories; the fit's range |
| Grüneisen parameter, αBV/Cv | 1.14 | ±0.08 | supercell, mesh and strain; the two theories |
| Cp (J/(K mol of atoms)) | 24.24 | ±0.11 | supercell, mesh and strain; the expansion's bar |
| Vibrational entropy (J/(K mol of atoms)) | 40.35 | ±0.03 | supercell, mesh and strain |
| Static bulk modulus (GPa) | 19.7 | ±0.1 | supercell, mesh and strain |
| Bulk modulus, quasi-harmonic over volume (GPa) | 17.1 | ±0.3 | the fit's range |
| Cp (J/(g K)) | 0.290 | ±0.001 | supercell, mesh and strain; the expansion's bar |
| Debye temperature of the hot limit, from the mean square frequency (K) | 334 | not calculated | nothing |

The linear expansion of S3 at 300 K, to first order and in 10⁻⁶/K, is:

| Run | Along a | Along b | Along c | Least principal value | Middle | Greatest |
| --- | --- | --- | --- | --- | --- | --- |
| Main | 42.2 | 27.3 | 18.2 | 11.8 | 27.5 | 44.2 |
| Repeated with other settings | 40.2 | 26.9 | 21.6 | 17.6 | 24.8 | 43.8 |

As a test, six supercells were drawn from the harmonic phonons' own distribution of displacements, with zero-point motion. This is the rms force that the harmonic constants miss in them, as a share of the whole, at the first of 100, 300 and 600 K where it passes 40%. A large share need not shift an element's mean frequency much.

| T (K) | All atoms of S3 | Cl | Pt | Pb |
| --- | --- | --- | --- | --- |
| 600 | 40% | 41% | 26% | 48% |

No bar covers anharmonicity beyond the quasi-harmonic level or the functional's error. With the force constants interpolated between the supercell's own wave vectors, S3 has imaginary modes down to 0.16i THz, which are left out of any sum that meets them. At q = (−1/14, −1/14, 2/7) in the conventional cell's reciprocal axes, interpolation gives 0.16i THz, and a supercell that holds that wave vector gives 0.26 THz. So that mode is an artefact of the interpolation. For Pb in S3 48% of the rms force isn't harmonic at 600 K, so that element's motion is rough from there. No separate long-range electric term is added to the phonons, so the splitting of longitudinal from transverse optical modes is missing at Γ and rough near it. Values above room temperature assume that the phase survives.

The route over volume fits a parabola to the phonons' free energy and entropy. On the same volumes, other polynomials give:

| T (K) | Fit | Volume expansion (10⁻⁶/K) | Bulk modulus (GPa) |
| --- | --- | --- | --- |
| 300 | Parabola, as above | 88.9 | 17.1 |
| 300 | Cubic | 84.1 | 18.1 |
| 300 | Quartic | 84.2 | 18.3 |

So these quasi-harmonic values hang on the fit's order, which no bar covers. The higher orders also follow the noise more, so they don't replace the parabola's.

## Thermal conductivity of the lattice of polymorph S3

The phonons here are calculated in the learned interatomic potential that was used for the structure search.

Phonons carry heat in two ways. Each mode travels as a particle until it is scattered, which gives κ = Σ c·v·v·τ/V from its heat capacity c, group velocity v and lifetime τ. Where branches lie closer together than their widths, heat also passes between them like a wave. That second part, the coherence, comes from the terms of the Green–Kubo formula that join two different branches at one wave vector, each weighted by a Lorentzian of their difference in frequency with the sum of their widths. It is negligible in simple crystals, but its share grows with temperature, and it can dominate in large or soft cells. Both need the modes' widths, and so the cubic part of the energy.

### Polymorph S3

The structure (28 atoms in the primitive cell) is at rest in the potential, and its harmonic constants come from a supercell of 224 atoms.

#### How anharmonic it is

Six supercells were drawn at each temperature from the harmonic phonons' own distribution of displacements, with zero-point motion and without modes under 0.3 THz. The measure is the rms of the force that the harmonic constants miss, over the rms of the whole force. Perturbation theory is taken here to be rough where that passes 0.4.

| T (K) | All atoms | Cl | Pt | Pb |
| --- | --- | --- | --- | --- |
| 100 | 0.172 | 0.175 | 0.145 | 0.234 |
| 300 | 0.270 | 0.291 | 0.168 | 0.349 |
| 600 | 0.397 | 0.406 | 0.263 | 0.479 |

#### Third-order force constants

Each atom of the primitive cell was moved by ±0.03 Å along each axis, together with each atom within 6.67 Å of it, in a supercell of 112 atoms. That took 47,736 supercells. From the force F on a third atom, Φ = −[F(+,+) − F(+,−) − F(−,+) + F(−,−)]/(4h²), where h is the step. The constants were kept for the 33,160 ordered sets of three atoms, the first in the primitive cell, that all lie within that range of one another. They should not depend on the order of the three, and averaging over the orders changed them by 1.46%. They should also sum to zero over any one atom, since moving the whole crystal costs nothing. The cut-off breaks that rule slightly, and restoring it changed them by 1.15%.

#### Widths

A mode decays into two others, or merges with one, at a rate given by the golden rule, and its width is that rate over 2π. The sum runs over a mesh of 192 wave vectors, of which 100 are distinct, with tetrahedra for the conservation of energy. Natural isotopes add a width that doesn't depend on temperature. Widths here are full widths in THz, and a lifetime is τ = 1/(2π × width). These are the optical modes at Γ. The rule fails for a mode that is wider than its frequency, and overstates the isotopes' width in a flat branch. No separate long-range electric term is added to the phonons, so the splitting of longitudinal from transverse optical modes is missing at Γ and rough near it.

| Mode | THz | Width at 100 K | 300 K | 600 K | From isotopes | Lifetime at 300 K (ps) |
| --- | --- | --- | --- | --- | --- | --- |
| 4 | 0.79 | 0.0083 | 0.0270 | 0.0544 | 0.0000 | 5.90 |
| 5 | 0.87 | 0.0178 | 0.0566 | 0.1140 | 0.0000 | 2.81 |
| 6 | 0.89 | 0.0128 | 0.0411 | 0.0829 | 0.0000 | 3.87 |
| 7 | 0.93 | 0.0150 | 0.0476 | 0.0958 | 0.0000 | 3.34 |
| 8 | 1.04 | 0.0200 | 0.0647 | 0.1305 | 0.0000 | 2.46 |
| 9 | 1.07 | 0.0185 | 0.0608 | 0.1228 | 0.0001 | 2.62 |
| 10 | 1.18 | 0.0213 | 0.0697 | 0.1407 | 0.0000 | 2.28 |
| 11 | 1.21 | 0.0281 | 0.0909 | 0.1832 | 0.0001 | 1.75 |
| 12 | 1.36 | 0.0262 | 0.0842 | 0.1696 | 0.0002 | 1.89 |
| 13 | 1.40 | 0.0315 | 0.1007 | 0.2029 | 0.0001 | 1.58 |
| 14 | 1.44 | 0.0371 | 0.1194 | 0.2405 | 0.0001 | 1.33 |
| 15 | 1.46 | 0.0406 | 0.1327 | 0.2678 | 0.0004 | 1.20 |
| 16 | 1.51 | 0.0234 | 0.0751 | 0.1513 | 0.0003 | 2.11 |
| 17 | 1.52 | 0.0294 | 0.0979 | 0.1979 | 0.0002 | 1.62 |
| 18 | 1.64 | 0.0276 | 0.0867 | 0.1743 | 0.0003 | 1.83 |
| 19 | 1.73 | 0.0337 | 0.1098 | 0.2217 | 0.0001 | 1.45 |
| 20 | 1.74 | 0.0399 | 0.1275 | 0.2568 | 0.0004 | 1.24 |
| 21 | 1.77 | 0.0502 | 0.1562 | 0.3138 | 0.0004 | 1.02 |
| 22 | 1.96 | 0.0408 | 0.1319 | 0.2660 | 0.0000 | 1.21 |
| 23 | 1.96 | 0.0372 | 0.1196 | 0.2410 | 0.0000 | 1.33 |
| 24 | 2.05 | 0.0251 | 0.0816 | 0.1647 | 0.0021 | 1.90 |
| 25 | 2.09 | 0.0273 | 0.0891 | 0.1799 | 0.0034 | 1.72 |
| 26 | 2.11 | 0.0305 | 0.0980 | 0.1975 | 0.0019 | 1.59 |
| 27 | 2.24 | 0.0438 | 0.1450 | 0.2931 | 0.0003 | 1.10 |
| 28 | 2.38 | 0.0541 | 0.1716 | 0.3454 | 0.0003 | 0.926 |
| 29 | 2.63 | 0.0990 | 0.3052 | 0.6125 | 0.0015 | 0.519 |
| 30 | 2.75 | 0.0786 | 0.2450 | 0.4922 | 0.0027 | 0.643 |
| 31 | 2.79 | 0.0824 | 0.2567 | 0.5156 | 0.0023 | 0.614 |
| 32 | 2.94 | 0.0975 | 0.2975 | 0.5963 | 0.0027 | 0.530 |
| 33 | 3.04 | 0.0569 | 0.1849 | 0.3732 | 0.0051 | 0.838 |
| 34 | 3.10 | 0.0450 | 0.1465 | 0.2959 | 0.0251 | 0.927 |
| 35 | 3.34 | 0.0830 | 0.2582 | 0.5190 | 0.0088 | 0.596 |
| 36 | 3.35 | 0.1000 | 0.3107 | 0.6243 | 0.0105 | 0.495 |
| 37 | 3.36 | 0.1044 | 0.3209 | 0.6440 | 0.0117 | 0.479 |
| 38 | 3.46 | 0.0879 | 0.2766 | 0.5565 | 0.0013 | 0.573 |
| 39 | 3.49 | 0.0906 | 0.2804 | 0.5632 | 0.0012 | 0.565 |
| 40 | 3.79 | 0.1211 | 0.3986 | 0.8062 | 0.0000 | 0.399 |
| 41 | 3.96 | 0.1079 | 0.3283 | 0.6581 | 0.0314 | 0.442 |
| 42 | 4.08 | 0.1129 | 0.3407 | 0.6824 | 0.0816 | 0.377 |
| 43 | 4.25 | 0.0383 | 0.1216 | 0.2450 | 0.0000 | 1.31 |
| 44 | 4.28 | 0.0390 | 0.1203 | 0.2416 | 0.0257 | 1.09 |
| 45 | 4.59 | 0.0776 | 0.2406 | 0.4835 | 0.0000 | 0.661 |
| 46 | 4.76 | 0.0594 | 0.1828 | 0.3672 | 0.0206 | 0.783 |
| 47 | 4.77 | 0.0676 | 0.2046 | 0.4102 | 0.0188 | 0.712 |
| 48 | 4.90 | 0.0660 | 0.2029 | 0.4075 | 0.0147 | 0.731 |
| 49 | 5.01 | 0.0660 | 0.1958 | 0.3917 | 0.0236 | 0.725 |
| 50 | 5.03 | 0.0542 | 0.1623 | 0.3250 | 0.0189 | 0.878 |
| 51 | 5.08 | 0.0522 | 0.1608 | 0.3227 | 0.0218 | 0.872 |
| 52 | 5.16 | 0.0781 | 0.2345 | 0.4697 | 0.0171 | 0.632 |
| 53 | 5.21 | 0.0910 | 0.2788 | 0.5595 | 0.0172 | 0.538 |
| 54 | 5.22 | 0.0541 | 0.1643 | 0.3294 | 0.0042 | 0.945 |
| 55 | 5.29 | 0.0879 | 0.2591 | 0.5177 | 0.0130 | 0.585 |
| 56 | 5.34 | 0.0883 | 0.2661 | 0.5332 | 0.0125 | 0.571 |
| 57 | 5.43 | 0.0373 | 0.1128 | 0.2260 | 0.0048 | 1.35 |
| 58 | 5.53 | 0.1100 | 0.3147 | 0.6267 | 0.0209 | 0.474 |
| 59 | 5.57 | 0.0435 | 0.1309 | 0.2623 | 0.0090 | 1.14 |
| 60 | 5.65 | 0.0562 | 0.1646 | 0.3286 | 0.0123 | 0.900 |
| 61 | 5.73 | 0.0713 | 0.2031 | 0.4043 | 0.0060 | 0.761 |
| 62 | 5.90 | 0.1399 | 0.4070 | 0.8123 | 0.0166 | 0.376 |
| 63 | 5.99 | 0.1035 | 0.3001 | 0.5985 | 0.0185 | 0.500 |
| 64 | 6.03 | 0.1783 | 0.5108 | 1.0175 | 0.0168 | 0.302 |
| 65 | 6.09 | 0.1286 | 0.3658 | 0.7278 | 0.0112 | 0.422 |
| 66 | 6.27 | 0.1087 | 0.3113 | 0.6199 | 0.0358 | 0.458 |
| 67 | 6.52 | 0.0879 | 0.2454 | 0.4874 | 0.0065 | 0.632 |
| 68 | 6.75 | 0.1340 | 0.3690 | 0.7321 | 0.0220 | 0.407 |
| 69 | 6.95 | 0.1205 | 0.3225 | 0.6373 | 0.0930 | 0.383 |
| 70 | 7.02 | 0.0837 | 0.2237 | 0.4421 | 0.0794 | 0.525 |
| 71 | 7.46 | 0.1408 | 0.3725 | 0.7352 | 0.0573 | 0.370 |
| 72 | 7.72 | 0.1722 | 0.4469 | 0.8796 | 0.0110 | 0.348 |
| 73 | 9.62 | 0.0236 | 0.0624 | 0.1232 | the rule fails | none |
| 74 | 9.67 | 0.0165 | 0.0418 | 0.0820 | the rule fails | none |
| 75 | 9.84 | 0.0164 | 0.0389 | 0.0756 | the rule fails | none |
| 76 | 9.86 | 0.0187 | 0.0492 | 0.0970 | the rule fails | none |
| 77 | 10.00 | 0.0086 | 0.0208 | 0.0405 | 0.0000 | 7.66 |
| 78 | 10.07 | 0.0085 | 0.0206 | 0.0402 | 0.1238 | 1.10 |
| 79 | 10.13 | 0.0088 | 0.0220 | 0.0432 | 0.1395 | 0.985 |
| 80 | 10.19 | 0.0132 | 0.0304 | 0.0590 | 0.3315 | 0.440 |
| 81 | 10.27 | 0.0082 | 0.0189 | 0.0367 | the rule fails | none |
| 82 | 10.31 | 0.0168 | 0.0434 | 0.0852 | 0.0724 | 1.37 |
| 83 | 10.43 | 0.0179 | 0.0421 | 0.0818 | the rule fails | none |
| 84 | 10.73 | 0.0217 | 0.0518 | 0.1008 | the rule fails | none |

Over the whole mesh at 300 K, with the branches numbered by frequency and the means weighted by heat capacity:

| Branch | Mean THz | Heat capacity (kJ/(m³ K)) | Mean speed (km/s) | Mean width (THz) | Particle conductivity (mW/(m K)) |
| --- | --- | --- | --- | --- | --- |
| 1 | 0.52 | 17.6 | 0.955 | 0.0367 | 38.9 |
| 2 | 0.61 | 18.1 | 0.939 | 0.0371 | 47.3 |
| 3 | 0.74 | 18.1 | 0.711 | 0.0430 | 28.6 |
| 4 | 0.82 | 18.2 | 0.520 | 0.0430 | 9.2 |
| 5 | 0.89 | 18.2 | 0.465 | 0.0502 | 6.9 |
| 6 | 0.96 | 18.2 | 0.413 | 0.0535 | 4.8 |
| 7 | 1.01 | 18.2 | 0.398 | 0.0553 | 3.6 |
| 8 | 1.07 | 18.2 | 0.377 | 0.0559 | 3.2 |
| 9 | 1.13 | 18.2 | 0.376 | 0.0607 | 3.1 |
| 10 | 1.19 | 18.1 | 0.349 | 0.0702 | 2.2 |
| 11 | 1.27 | 18.1 | 0.323 | 0.0801 | 1.7 |
| 12 | 1.35 | 18.1 | 0.341 | 0.0815 | 1.9 |
| 13 | 1.42 | 18.1 | 0.331 | 0.0830 | 1.7 |
| 14 | 1.47 | 18.1 | 0.298 | 0.0909 | 1.2 |
| 15 | 1.52 | 18.1 | 0.315 | 0.0940 | 1.4 |
| 16 | 1.57 | 18.1 | 0.264 | 0.0967 | 1.0 |
| 17 | 1.61 | 18.1 | 0.269 | 0.1007 | 0.9 |
| 18 | 1.66 | 18.1 | 0.276 | 0.1033 | 0.9 |
| 19 | 1.70 | 18.1 | 0.344 | 0.1077 | 1.3 |
| 20 | 1.81 | 18.1 | 0.254 | 0.1150 | 0.7 |
| 21 | 1.86 | 18.1 | 0.263 | 0.1151 | 0.7 |
| 22 | 1.92 | 18.1 | 0.250 | 0.1105 | 0.7 |
| 23 | 2.02 | 18.0 | 0.278 | 0.1176 | 0.7 |
| 24 | 2.08 | 18.0 | 0.235 | 0.1147 | 0.6 |
| 25 | 2.14 | 18.0 | 0.279 | 0.1322 | 0.7 |
| 26 | 2.20 | 18.0 | 0.246 | 0.1415 | 0.5 |
| 27 | 2.27 | 18.0 | 0.299 | 0.1406 | 0.7 |
| 28 | 2.38 | 18.0 | 0.322 | 0.1395 | 0.8 |
| 29 | 2.55 | 18.0 | 0.434 | 0.2723 | 0.8 |
| 30 | 2.66 | 17.9 | 0.372 | 0.2697 | 0.6 |
| 31 | 2.77 | 17.9 | 0.227 | 0.2581 | 0.2 |
| 32 | 2.91 | 17.9 | 0.165 | 0.2860 | 0.1 |
| 33 | 2.99 | 17.9 | 0.197 | 0.1897 | 0.2 |
| 34 | 3.09 | 17.8 | 0.114 | 0.2121 | 0.1 |
| 35 | 3.21 | 17.8 | 0.294 | 0.3084 | 0.3 |
| 36 | 3.28 | 17.8 | 0.314 | 0.2880 | 0.4 |
| 37 | 3.36 | 17.8 | 0.184 | 0.3148 | 0.1 |
| 38 | 3.41 | 17.8 | 0.209 | 0.3045 | 0.2 |
| 39 | 3.57 | 17.7 | 0.381 | 0.3080 | 0.5 |
| 40 | 3.70 | 17.7 | 0.263 | 0.3568 | 0.2 |
| 41 | 3.98 | 17.6 | 0.243 | 0.3237 | 0.2 |
| 42 | 4.08 | 17.6 | 0.179 | 0.3914 | 0.1 |
| 43 | 4.27 | 17.5 | 0.077 | 0.1835 | 0.0 |
| 44 | 4.31 | 17.5 | 0.074 | 0.1993 | 0.0 |
| 45 | 4.69 | 17.4 | 0.232 | 0.1957 | 0.3 |
| 46 | 4.76 | 17.4 | 0.170 | 0.1888 | 0.2 |
| 47 | 4.82 | 17.3 | 0.240 | 0.2227 | 0.3 |
| 48 | 4.89 | 17.3 | 0.261 | 0.2258 | 0.3 |
| 49 | 4.95 | 17.3 | 0.245 | 0.2127 | 0.3 |
| 50 | 5.00 | 17.3 | 0.214 | 0.2040 | 0.3 |
| 51 | 5.06 | 17.2 | 0.233 | 0.2200 | 0.3 |
| 52 | 5.11 | 17.2 | 0.195 | 0.2351 | 0.2 |
| 53 | 5.18 | 17.2 | 0.259 | 0.2715 | 0.3 |
| 54 | 5.26 | 17.2 | 0.268 | 0.2595 | 0.3 |
| 55 | 5.32 | 17.1 | 0.283 | 0.2626 | 0.3 |
| 56 | 5.40 | 17.1 | 0.346 | 0.2263 | 0.6 |
| 57 | 5.47 | 17.1 | 0.245 | 0.2139 | 0.3 |
| 58 | 5.52 | 17.1 | 0.250 | 0.2133 | 0.4 |
| 59 | 5.60 | 17.0 | 0.361 | 0.2155 | 0.7 |
| 60 | 5.68 | 17.0 | 0.275 | 0.2169 | 0.4 |
| 61 | 5.76 | 17.0 | 0.311 | 0.2627 | 0.4 |
| 62 | 5.90 | 16.9 | 0.364 | 0.3118 | 0.5 |
| 63 | 5.99 | 16.9 | 0.279 | 0.3315 | 0.3 |
| 64 | 6.15 | 16.8 | 0.305 | 0.4340 | 0.2 |
| 65 | 6.23 | 16.8 | 0.313 | 0.4192 | 0.3 |
| 66 | 6.34 | 16.7 | 0.339 | 0.3813 | 0.4 |
| 67 | 6.69 | 16.6 | 0.519 | 0.3563 | 0.8 |
| 68 | 6.81 | 16.5 | 0.469 | 0.3364 | 0.8 |
| 69 | 6.98 | 16.4 | 0.184 | 0.4259 | 0.1 |
| 70 | 7.07 | 16.4 | 0.419 | 0.3517 | 0.6 |
| 71 | 7.43 | 16.2 | 0.546 | 0.5521 | 0.6 |
| 72 | 7.60 | 16.1 | 0.609 | 0.4754 | 0.8 |
| 73 | 9.62 | 15.0 | 0.022 | the rule fails | 0.0 |
| 74 | 9.68 | 15.0 | 0.028 | the rule fails | 0.0 |
| 75 | 9.84 | 14.9 | 0.037 | the rule fails | 0.0 |
| 76 | 9.85 | 14.9 | 0.026 | the rule fails | 0.0 |
| 77 | 10.06 | 14.7 | 0.189 | 0.1229 | 0.3 |
| 78 | 10.11 | 14.7 | 0.185 | 0.1529 | 0.3 |
| 79 | 10.18 | 14.7 | 0.155 | 0.2117 | 0.3 |
| 80 | 10.22 | 14.6 | 0.160 | 0.2079 | 0.1 |
| 81 | 10.26 | 14.6 | 0.103 | the rule fails | 0.1 |
| 82 | 10.30 | 14.6 | 0.176 | 0.3132 | 0.3 |
| 83 | 10.42 | 14.5 | 0.019 | the rule fails | 0.0 |
| 84 | 10.72 | 14.3 | 0.067 | the rule fails | 0.0 |

The heat capacity comes to 1.44 MJ/(m³ K), and the last column to 0.183 W/(m K). The mean mode moves at 0.29 km/s and has a width of 0.28 THz, against a mean spacing between branches of 10.75/84 = 0.13 THz. Weighted by the particle conductivity, the median speed is 1.12 km/s, the median lifetime 4.9 ps and the median mean free path 5.5 nm.

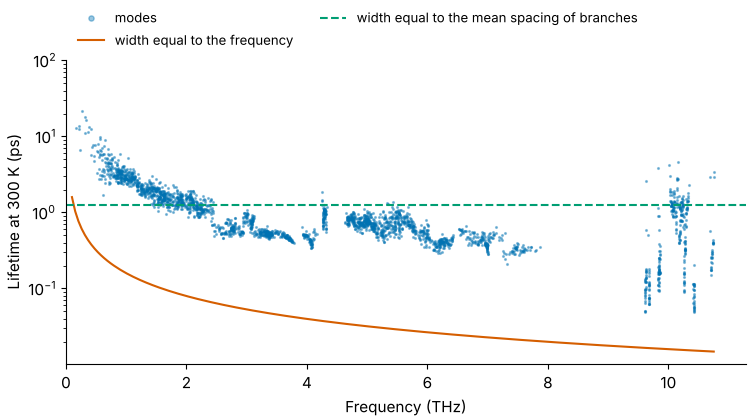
The lifetimes at 300 K of 2,500 modes of S3, picked at random from the mesh's distinct wave vectors. Modes below the dashed line overlap their neighbours, as do some above it where branches crowd. Below the solid line a mode would hardly oscillate, and none of those drawn lies there. The short lifetimes in flat branches from 9.6 THz up are probably artefacts of the rule for isotopes, which fails there.

#### The conductivity

Conductivities are in W/(m K). x, y and z are the Cartesian axes in which the conventional cell's unit vectors are a = (1.000, 0.000, 0.000), b = (−0.048, 0.999, 0.000), c = (−0.115, −0.275, 0.955).

| T (K) | xx | yy | zz | yz | xz | xy | Mean as particles | Mean between branches | Mean in total | Width ÷ frequency, capped at 100%, mean by heat capacity |
| --- | --- | --- | --- | --- | --- | --- | --- | --- | --- | --- |
| 50 | 1.110 | 1.238 | 1.342 | 0.032 | −0.075 | −0.253 | 1.174 | 0.055 | 1.230 | 0.9% |
| 100 | 0.602 | 0.648 | 0.717 | 0.011 | −0.038 | −0.119 | 0.549 | 0.107 | 0.656 | 1.9% |
| 150 | 0.462 | 0.488 | 0.546 | 0.007 | −0.027 | −0.080 | 0.364 | 0.135 | 0.499 | 2.7% |
| 200 | 0.396 | 0.413 | 0.467 | 0.005 | −0.022 | −0.062 | 0.273 | 0.152 | 0.425 | 3.5% |
| 300 | 0.331 | 0.344 | 0.392 | 0.004 | −0.016 | −0.043 | 0.183 | 0.173 | 0.356 | 5.2% |
| 400 | 0.301 | 0.313 | 0.357 | 0.004 | −0.013 | −0.034 | 0.137 | 0.186 | 0.323 | 6.9% |
| 500 | 0.284 | 0.296 | 0.338 | 0.004 | −0.010 | −0.028 | 0.110 | 0.196 | 0.306 | 8.6% |
| 600 | 0.275 | 0.286 | 0.326 | 0.004 | −0.009 | −0.024 | 0.092 | 0.204 | 0.296 | 10.2% |
| 750 | 0.266 | 0.278 | 0.317 | 0.004 | −0.006 | −0.021 | 0.074 | 0.213 | 0.287 | 12.8% |
| 900 | 0.263 | 0.275 | 0.312 | 0.004 | −0.004 | −0.018 | 0.062 | 0.221 | 0.283 | 15.3% |

At 300 K the principal values are 0.293, 0.372 and 0.402, and the terms between branches give 49% of the mean. From 300 to 600 K the mean goes as T to the power −0.27, where particles with a classical heat capacity would give −1. The value at 50 K hangs on few modes, and is the least sure.

With the heat capacity C, the mean conductivity gives the diffusivity κ/C, which sets how fast a change of temperature spreads, and the effusivity √(κC), which sets how much heat a surface takes up.

| T (K) | κ (W/(m K)) | C (MJ/(m³ K)) | Diffusivity (mm²/s) | Effusivity (W √s/(m² K)) |
| --- | --- | --- | --- | --- |
| 100 | 0.656 | 1.04 | 0.630 | 830 |
| 300 | 0.356 | 1.44 | 0.247 | 720 |
| 600 | 0.296 | 1.51 | 0.196 | 670 |

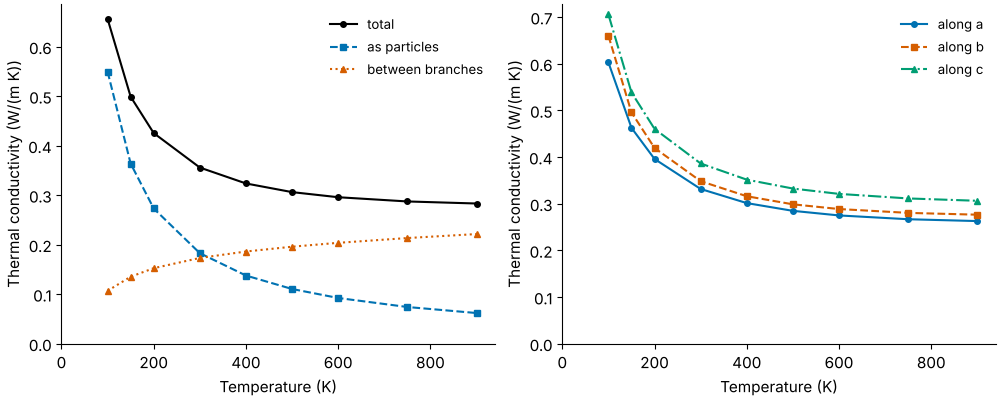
The lattice's thermal conductivity of S3, from the first run (on a mesh, with Lorentzian lines), as the mean over directions with its two parts (left), and in total along the conventional cell's axes (right).

#### Which phonons carry it

| Frequency (THz) | Particle conductivity at 300 K (mW/(m K)) |
| --- | --- |
| 0.00 to 0.54 | 75.0 |
| 0.54 to 1.08 | 66.1 |
| 1.08 to 1.61 | 16.1 |
| 1.61 to 2.15 | 6.5 |
| 2.15 to 2.69 | 3.6 |
| 2.69 to 3.23 | 1.0 |
| 3.23 to 3.76 | 1.4 |
| 3.76 to 4.30 | 0.4 |
| 4.30 to 4.84 | 0.7 |
| 4.84 to 5.38 | 2.6 |
| 5.38 to 5.92 | 3.0 |
| 5.92 to 6.45 | 1.3 |
| 6.45 to 6.99 | 1.6 |
| 6.99 to 7.53 | 1.1 |
| 7.53 to 8.07 | 0.9 |
| 8.07 to 8.60 | 0.0 |
| 8.60 to 9.14 | 0.0 |
| 9.14 to 9.68 | 0.0 |
| 9.68 to 10.22 | 0.9 |
| 10.22 to 10.75 | 0.4 |

| Mean free path up to (nm) | Share of the particle conductivity |
| --- | --- |
| 0.12 | 0.6% |
| 0.24 | 4.2% |
| 0.48 | 11.5% |
| 0.96 | 18.5% |
| 1.9 | 27.8% |
| 3.9 | 41.6% |
| 7.7 | 56.8% |
| 15 | 78.7% |
| 31 | 95.2% |

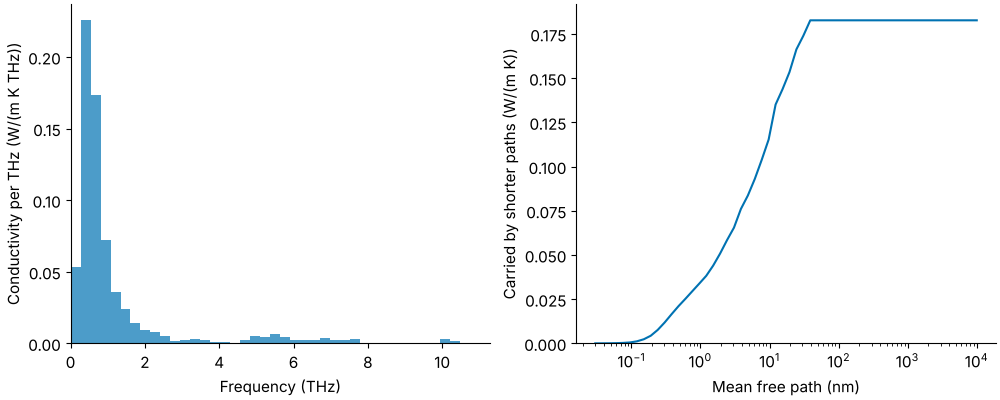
Which phonons of S3 carry the particle part of the conductivity at 300 K, by frequency (left) and accumulated over mean free path (right). Half of it comes from under 0.6 THz, and half from paths shorter than 5.5 nm.

Walls a distance L apart add a rate of about v/L to each mode. This is the mean conductivity with them, taking the terms between branches as unchanged, beside that of an isotopically pure crystal.

| T (K) | Large crystal | L = 10 nm | L = 30 nm | L = 100 nm | L = 1,000 nm | No isotopes |
| --- | --- | --- | --- | --- | --- | --- |
| 100 | 0.656 | 0.329 | 0.439 | 0.547 | 0.640 | 0.665 |
| 300 | 0.356 | 0.289 | 0.320 | 0.342 | 0.354 | 0.362 |
| 600 | 0.296 | 0.273 | 0.285 | 0.292 | 0.295 | 0.299 |

#### Convergence

At 300 K, as means over directions in W/(m K):

| Run | Wave vectors | Range of the constants (Å) | As particles | Between branches | Total |
| --- | --- | --- | --- | --- | --- |
| Main | 192 | 6.67 | 0.183 | 0.173 | 0.356 |
| Coarser mesh | 90 | 6.67 | 0.168 | 0.173 | 0.341 |
| Coarser mesh and shorter range | 90 | 5.46 | 0.206 | 0.167 | 0.373 |

The runs' differences give an error bar on the mean at 300 K. Where the finer mesh gives more, what a mesh misses is taken to go as its spacing.

| Source | Arithmetic | Change (W/(m K)) |
| --- | --- | --- |
| Mesh, carried on to an endless one | (0.356 − 0.341)/(∛(192/90) − 1) | 0.052 |
| Range of the constants | 0.373 − 0.341 | 0.032 |

The root of the sum of their squares is 0.061 W/(m K).

A finite mesh misses the longest sound waves, and relaxation times treat collisions that keep the crystal momentum as if they resisted the flow. Both tend to make the value too low, and leaving out four-phonon scattering and defects makes it too high.

### The polymorph's values

At 300 K the mean is 0.36 ± 0.06 W/(m K). That bar is the mean's alone, and covers the mesh and the range of the third-order constants, but those constants weren't tested against DFT for S3. It doesn't cover the harmonic supercell's size, four-phonon scattering, the shift of frequencies with temperature or defects, which may matter more.

At 300 K S3 conducts 0.331, 0.348 and 0.386 W/(m K) along its conventional axes a, b and c. Half of its particle part comes from mean free paths under 5.5 nm, and grains of 30 nm would bring the mean down to 0.320 W/(m K).

The formula for the coherence counts beating within one layer, chain or molecular unit as flow, even where no force joins that unit to the next. So it can overstate the conductivity across weak bonds, and with it the mean, which the bar doesn't cover. With the force constants interpolated between the supercell's own wave vectors, S3 has imaginary modes down to 0.16i THz, which are left out of any sum that meets them. At q = (−1/14, −1/14, 2/7) in the conventional cell's reciprocal axes, interpolation gives 0.16i THz, and a supercell that holds that wave vector gives 0.26 THz. So that mode is an artefact of the interpolation. For Pb in S3 48% of the rms force isn't harmonic at 600 K, so that element's motion is rough from there. No separate long-range electric term is added to the phonons, so the splitting of longitudinal from transverse optical modes is missing at Γ and rough near it. The values are for a perfect crystal, and assume that the phase survives at each temperature.



Further known sources of error: the mesh of k-points or wave vectors.

## Inelastic neutron scattering of polymorph S3

The phonons here are calculated in the learned interatomic potential that was used for the structure search.

A neutron that creates a phonon loses that phonon's energy, so the scattering at each momentum transfer Q maps the spectrum. For one mode of angular frequency ω and eigenvector e, the strength is |Σ b·exp(−Q·U·Q/2)·(Q·e)/√m|²·(n + 1)·ħ/(2ω). Σ runs over the primitive cell's N atoms, b is the natural element's coherent scattering length in pymatgen's table, U the atom's mean square displacement, m its mass and n the mode's occupation. The dynamical matrix is taken at Q with the atoms' positions in its phases, so e already holds the phase factor through which the atoms interfere. S(Q, E) is the sum of the strengths in an energy bin, averaged over the directions of Q, and divided by N and by the bin's width. Modes under 0.1 THz are left out.

### Polymorph S3

The phonons are the learned potential's, from a supercell of 224 atoms. In each of 40 shells of Q, 0.25 1/Å thick, 100 vectors were drawn at random. The table gives S(Q, E) in thousandths of fm² per meV and atom, averaged over ranges of Q in 1/Å. Empty rows are skipped. Below the optical modes the scattering comes from few of the vectors, and is the least sure. Warming fills the low modes, but its thermal factor also weakens every one-phonon line, so the warm spectrum can lie under the cold one at high energies.

| Energy (meV) | 20 K, Q 0 to 2 | 20 K, Q 2 to 4 | 20 K, Q 4 to 6 | 20 K, Q 6 to 8 | 20 K, Q 8 to 10 | 300 K, Q 2 to 10 |
| --- | --- | --- | --- | --- | --- | --- |
| 0.0 to 1.2 | 3.7 | 152.6 | 216.5 | 344.6 | 519.4 | 1365.5 |
| 1.2 to 2.3 | 6.2 | 161.7 | 298.0 | 599.2 | 764.1 | 1441.5 |
| 2.3 to 3.5 | 14.4 | 236.1 | 531.9 | 921.3 | 1514.0 | 1822.8 |
| 3.5 to 4.6 | 17.0 | 232.0 | 622.8 | 1059.5 | 1486.8 | 1539.3 |
| 4.6 to 5.8 | 17.2 | 180.3 | 442.5 | 778.3 | 1068.1 | 951.3 |
| 5.8 to 6.9 | 23.1 | 232.6 | 577.8 | 1020.4 | 1477.8 | 1138.1 |
| 6.9 to 8.1 | 20.2 | 167.5 | 426.8 | 700.3 | 1058.9 | 667.1 |
| 8.1 to 9.2 | 17.0 | 131.3 | 331.7 | 584.2 | 789.1 | 434.1 |
| 9.2 to 10.4 | 8.0 | 58.0 | 156.8 | 272.4 | 376.6 | 200.7 |
| 10.4 to 11.6 | 9.7 | 76.9 | 193.0 | 329.6 | 478.9 | 218.3 |
| 11.6 to 12.7 | 10.6 | 79.5 | 193.9 | 343.7 | 479.4 | 197.5 |
| 12.7 to 13.9 | 14.4 | 98.7 | 250.6 | 434.5 | 587.4 | 238.2 |
| 13.9 to 15.0 | 10.8 | 76.7 | 187.6 | 329.0 | 458.0 | 172.8 |
| 15.0 to 16.2 | 4.9 | 30.9 | 72.9 | 142.1 | 186.2 | 65.7 |
| 16.2 to 17.3 | 8.6 | 57.1 | 148.1 | 253.5 | 332.9 | 122.9 |
| 17.3 to 18.5 | 7.9 | 55.1 | 139.1 | 223.4 | 336.5 | 112.6 |
| 18.5 to 19.7 | 5.3 | 39.3 | 86.2 | 154.7 | 225.6 | 76.0 |
| 19.7 to 20.8 | 18.6 | 107.4 | 269.8 | 482.3 | 696.9 | 223.9 |
| 20.8 to 22.0 | 15.0 | 96.0 | 235.2 | 409.1 | 592.4 | 190.6 |
| 22.0 to 23.1 | 12.5 | 86.4 | 213.2 | 354.5 | 528.0 | 173.4 |
| 23.1 to 24.3 | 8.8 | 55.0 | 134.6 | 244.6 | 342.5 | 112.2 |
| 24.3 to 25.4 | 6.5 | 46.4 | 110.4 | 189.2 | 284.5 | 86.8 |
| 25.4 to 26.6 | 6.9 | 39.2 | 105.6 | 187.7 | 267.3 | 72.8 |
| 26.6 to 27.7 | 2.3 | 13.1 | 32.1 | 59.4 | 83.4 | 23.3 |
| 27.7 to 28.9 | 6.3 | 31.4 | 86.3 | 142.4 | 214.5 | 55.3 |
| 28.9 to 30.1 | 3.6 | 21.2 | 51.8 | 90.4 | 132.0 | 32.2 |
| 30.1 to 31.2 | 4.0 | 18.3 | 49.7 | 87.2 | 117.6 | 31.1 |
| 31.2 to 32.4 | 2.0 | 8.4 | 22.9 | 43.6 | 60.6 | 15.0 |
| 32.4 to 33.5 | 0.1 | 1.1 | 2.4 | 2.2 | 8.2 | 1.4 |
| 39.3 to 40.5 | 2.3 | 26.5 | 61.4 | 116.9 | 174.1 | 45.0 |
| 40.5 to 41.6 | 3.8 | 30.3 | 74.5 | 145.7 | 196.1 | 56.5 |
| 41.6 to 42.8 | 10.7 | 45.0 | 136.5 | 236.2 | 331.0 | 91.8 |
| 42.8 to 43.9 | 2.4 | 12.5 | 31.1 | 52.7 | 89.0 | 22.3 |
| 43.9 to 45.1 | 2.0 | 7.6 | 23.8 | 40.7 | 61.2 | 16.0 |

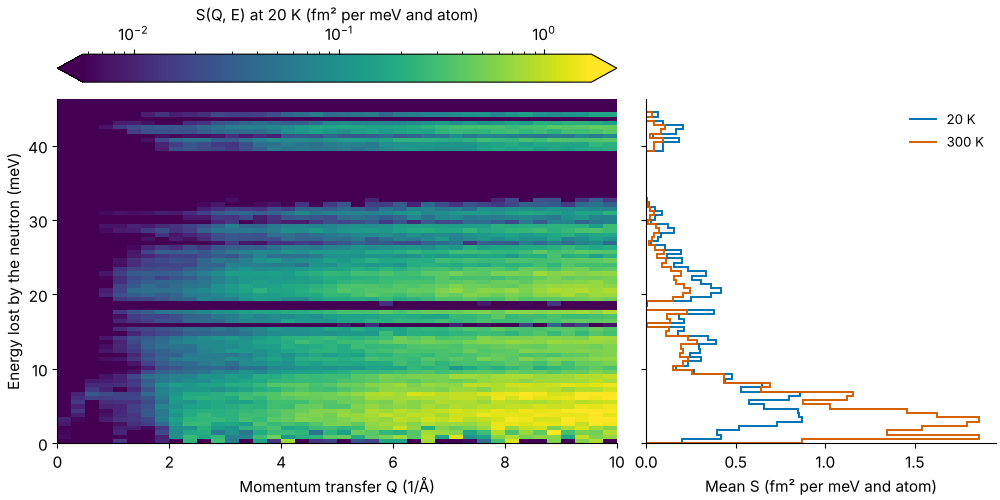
The coherent one-phonon scattering by a powder of S3 at 20 K (left, on a logarithmic scale), and its mean over Q from 2 to 10 1/Å at two temperatures (right). The speckle comes from sampling 100 vectors in each shell of Q.

These are the peaks of the mean spectrum at 20 K. A peak is a bin, 0.58 meV wide, that stands over three combined standard errors above the dip between it and any higher one. The search starts after the first bin that lies wholly above 0.1 THz, and at most the ten highest are listed.

| Energy (meV) | THz | S (fm² per meV and atom) | Standard error of S over ten batches of directions |
| --- | --- | --- | --- |
| 3.2 | 0.77 | 0.8719 | ±0.0169 |
| 6.6 | 1.61 | 0.8592 | ±0.0150 |
| 7.8 | 1.89 | 0.6491 | ±0.0166 |
| 11.3 | 2.73 | 0.3068 | ±0.0097 |
| 13.6 | 3.28 | 0.3902 | ±0.0073 |
| 15.3 | 3.70 | 0.2105 | ±0.0041 |
| 16.5 | 3.98 | 0.2126 | ±0.0057 |
| 17.6 | 4.26 | 0.3770 | ±0.0049 |
| 20.5 | 4.96 | 0.4183 | ±0.0101 |
| 22.8 | 5.52 | 0.3349 | ±0.0055 |

### Limits

As a test, six supercells were drawn from the harmonic phonons' own distribution of displacements, with zero-point motion. This is the rms force that the harmonic constants miss in them, as a share of the whole, at the first of 100, 300 and 600 K where it passes 40%. A large share need not shift an element's mean frequency much.

| T (K) | All atoms of S3 | Cl | Pt | Pb |
| --- | --- | --- | --- | --- |
| 600 | 40% | 41% | 26% | 48% |

The bars cover the sampling alone. Incoherent scattering, absorption, scattering by several phonons and the modes' widths are left out, as is which Q and E an instrument can reach. With the force constants interpolated between the supercell's own wave vectors, S3 has imaginary modes down to 0.16i THz, which are left out of any sum that meets them. At q = (−1/14, −1/14, 2/7) in the conventional cell's reciprocal axes, interpolation gives 0.16i THz, and a supercell that holds that wave vector gives 0.26 THz. So that mode is an artefact of the interpolation. For Pb in S3 48% of the rms force isn't harmonic at 600 K, so that element's motion is rough from there. No separate long-range electric term is added to the phonons, so the splitting of longitudinal from transverse optical modes is missing at Γ and rough near it.

## Local structure and the atoms' vibrations of polymorph S3

The phonons here are calculated in the learned interatomic potential that was used for the structure search.

Total scattering and X-ray absorption fine structure see distances between atoms, blurred by vibration. Neighbours tend to move together, so the blur is less than their separate motions would give. For two atoms joined by the unit vector d, the mean square relative displacement is σ² = d·U₁·d + d·U₂·d − 2⟨(d·u₁)(d·u₂)⟩, where U is an atom's own mean square displacement and the last term is summed over all the phonons with their phases.

### Polymorph S3

The phonons are the learned potential's, from a supercell of 224 atoms and a mesh of 12×8×6 wave vectors. Distances are those of its static structure, with no thermal expansion.

#### Near contacts

Each row is a set of contacts that symmetry makes equal, in the first shell of its two elements. Two elements are listed if their shortest distance is within 1.25 times the larger of their nearest-neighbour distances. A shell ends at the widest gap in their distances that begins within 1.35 times the shortest. σ² is in Å². The last column is the share of the two atoms' separate motion at 300 K that their moving together removes.

| Pair | Length (Å) | In the primitive cell | σ² at 20 K | σ² at 100 K | σ² at 200 K | σ² at 300 K | σ² at 450 K | σ² at 600 K | Correlation |
| --- | --- | --- | --- | --- | --- | --- | --- | --- | --- |
| Pt–Cl | 2.306 | 2 | 0.0016 | 0.0017 | 0.0020 | 0.0025 | 0.0034 | 0.0043 | 92% |
| Pt–Cl | 2.315 | 2 | 0.0017 | 0.0017 | 0.0020 | 0.0026 | 0.0035 | 0.0045 | 92% |
| Pt–Cl | 2.318 | 2 | 0.0017 | 0.0017 | 0.0021 | 0.0026 | 0.0036 | 0.0046 | 92% |
| Pt–Cl | 2.320 | 2 | 0.0017 | 0.0018 | 0.0021 | 0.0026 | 0.0036 | 0.0047 | 92% |
| Pt–Cl | 2.325 | 2 | 0.0017 | 0.0017 | 0.0021 | 0.0026 | 0.0036 | 0.0046 | 93% |
| Pt–Cl | 2.325 | 2 | 0.0017 | 0.0018 | 0.0021 | 0.0026 | 0.0036 | 0.0047 | 92% |
| Pb–Cl | 2.648 | 2 | 0.0027 | 0.0032 | 0.0048 | 0.0067 | 0.0097 | 0.0127 | 88% |
| Pb–Cl | 2.650 | 2 | 0.0027 | 0.0034 | 0.0050 | 0.0070 | 0.0102 | 0.0134 | 86% |
| Pb–Cl | 2.712 | 2 | 0.0031 | 0.0040 | 0.0063 | 0.0089 | 0.0129 | 0.0170 | 85% |
| Pb–Cl | 2.718 | 2 | 0.0030 | 0.0040 | 0.0064 | 0.0090 | 0.0131 | 0.0174 | 80% |
| Pb–Cl | 2.731 | 2 | 0.0033 | 0.0045 | 0.0073 | 0.0104 | 0.0152 | 0.0201 | 77% |
| Pb–Cl | 2.738 | 2 | 0.0033 | 0.0044 | 0.0070 | 0.0099 | 0.0145 | 0.0191 | 82% |
| Pb–Cl | 2.756 | 2 | 0.0033 | 0.0047 | 0.0078 | 0.0111 | 0.0163 | 0.0216 | 79% |
| Pb–Cl | 2.819 | 2 | 0.0037 | 0.0058 | 0.0099 | 0.0143 | 0.0211 | 0.0280 | 63% |
| Pb–Cl | 2.943 | 2 | 0.0042 | 0.0068 | 0.0119 | 0.0173 | 0.0256 | 0.0340 | 60% |
| Pb–Cl | 3.030 | 2 | 0.0045 | 0.0076 | 0.0134 | 0.0196 | 0.0290 | 0.0385 | 58% |
| Pb–Cl | 3.050 | 2 | 0.0043 | 0.0070 | 0.0122 | 0.0177 | 0.0262 | 0.0348 | 61% |
| Pb–Cl | 3.095 | 2 | 0.0052 | 0.0097 | 0.0175 | 0.0257 | 0.0383 | 0.0508 | 54% |
| Pb–Cl | 3.099 | 2 | 0.0044 | 0.0076 | 0.0133 | 0.0194 | 0.0288 | 0.0382 | 60% |
| Pb–Cl | 3.125 | 2 | 0.0055 | 0.0097 | 0.0174 | 0.0256 | 0.0381 | 0.0506 | 60% |
| Pb–Cl | 3.142 | 2 | 0.0051 | 0.0090 | 0.0161 | 0.0236 | 0.0350 | 0.0465 | 56% |
| Pb–Cl | 3.185 | 2 | 0.0060 | 0.0131 | 0.0243 | 0.0359 | 0.0535 | 0.0712 | 28% |
| Pb–Cl | 3.214 | 2 | 0.0049 | 0.0097 | 0.0176 | 0.0259 | 0.0385 | 0.0512 | 59% |
| Pb–Cl | 3.216 | 2 | 0.0052 | 0.0103 | 0.0189 | 0.0278 | 0.0413 | 0.0549 | 48% |
| Pb–Cl | 3.267 | 2 | 0.0049 | 0.0097 | 0.0177 | 0.0260 | 0.0386 | 0.0512 | 41% |
| Pb–Cl | 3.344 | 2 | 0.0064 | 0.0145 | 0.0272 | 0.0402 | 0.0599 | 0.0797 | 20% |
| Pb–Cl | 3.419 | 2 | 0.0055 | 0.0112 | 0.0205 | 0.0302 | 0.0450 | 0.0598 | 40% |
| Pb–Cl | 3.466 | 2 | 0.0070 | 0.0183 | 0.0348 | 0.0516 | 0.0770 | 0.1025 | 12% |
| Pb–Cl | 3.472 | 2 | 0.0054 | 0.0109 | 0.0200 | 0.0295 | 0.0438 | 0.0583 | 42% |
| Pb–Cl | 3.506 | 2 | 0.0061 | 0.0148 | 0.0277 | 0.0410 | 0.0612 | 0.0814 | 21% |

Where a shell is narrow, a measurement sees its thermal σ² and the static variance of its lengths added together. By kind, and split at any gap of over 0.2 Å, these are:

| Pair | Contacts in the primitive cell | Mean length (Å) | Static variance (Å²) | Thermal σ² at 20 K (Å²) | At 300 K | Range of lengths (Å) | Range of σ² at 300 K |
| --- | --- | --- | --- | --- | --- | --- | --- |
| Pt–Cl | 12 | 2.318 | 0.0000 | 0.0017 | 0.0026 | 2.306 to 2.325 | 0.0025 to 0.0026 |
| Pb–Cl | 48 | 3.056 | 0.0757 | 0.0046 | 0.0223 | 2.648 to 3.506 | 0.0067 to 0.0516 |

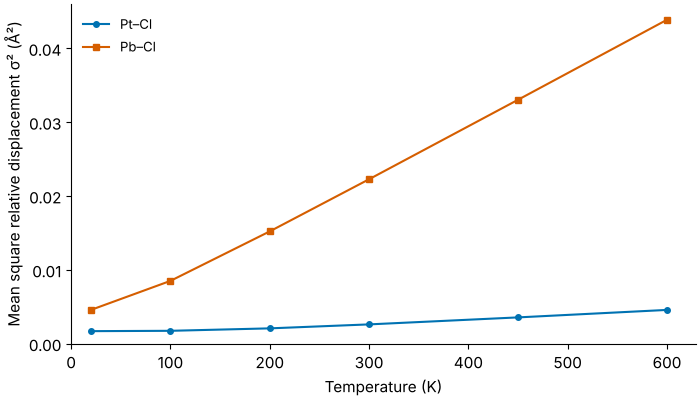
The mean σ² of each kind of near contact in S3. A stiff bond has a small value that rises slowly.

#### Pair distribution

Every pair within 13.5 Å adds a Gaussian of variance σ² at its distance. With ρᵢⱼ(r) the pairs of two elements per Å and per atom, each counted from both of its atoms, ρ the atoms per Å³ and w an element's weight, G(r) = Σ wᵢ·wⱼ·ρᵢⱼ(r)/(⟨w⟩²·r) − 4πr·ρ. Here ρ = 1/27.087. For X-rays w is taken as the atomic number, and for neutrons it is the natural element's scattering length in pymatgen's table. At 300 K, in 1/Å²:

| r (Å) | X-rays | neutrons |
| --- | --- | --- |
| 1.20 | −0.56 | −0.56 |
| 1.30 | −0.60 | −0.60 |
| 1.40 | −0.65 | −0.65 |
| 1.50 | −0.70 | −0.70 |
| 1.60 | −0.74 | −0.74 |
| 1.70 | −0.79 | −0.79 |
| 1.80 | −0.84 | −0.84 |
| 1.90 | −0.88 | −0.88 |
| 2.00 | −0.93 | −0.93 |
| 2.10 | −0.97 | −0.97 |
| 2.20 | −0.79 | −0.80 |
| 2.30 | 1.83 | 1.68 |
| 2.40 | −0.27 | −0.31 |
| 2.50 | −0.94 | −0.96 |
| 2.60 | −0.13 | −0.26 |
| 2.70 | 0.54 | 0.34 |
| 2.80 | 0.15 | −0.01 |
| 2.90 | −0.26 | −0.37 |
| 3.00 | −0.15 | −0.18 |
| 3.10 | 0.12 | 0.49 |
| 3.20 | 0.30 | 1.65 |
| 3.30 | 0.19 | 2.10 |
| 3.40 | −0.20 | 1.35 |
| 3.50 | −0.43 | 0.80 |
| 3.60 | −0.30 | 0.72 |
| 3.70 | −0.01 | 0.59 |
| 3.80 | 0.04 | 0.26 |
| 3.90 | −0.15 | −0.12 |
| 4.00 | −0.46 | −0.47 |
| 4.10 | −0.59 | −0.73 |
| 4.20 | −0.29 | −0.86 |
| 4.30 | 0.06 | −0.90 |
| 4.40 | 0.09 | −0.92 |
| 4.50 | −0.05 | −0.83 |
| 4.60 | 0.00 | −0.34 |
| 4.70 | 0.06 | −0.39 |
| 4.80 | 0.00 | −0.65 |
| 4.90 | −0.19 | −0.71 |
| 5.00 | −0.44 | −0.82 |
| 5.10 | −0.45 | −0.85 |
| 5.20 | −0.21 | −0.66 |
| 5.30 | 0.00 | −0.24 |
| 5.40 | 0.11 | 0.31 |
| 5.50 | 0.20 | 0.82 |
| 5.60 | 0.27 | 1.12 |
| 5.70 | 0.24 | 1.14 |
| 5.80 | 0.11 | 0.91 |
| 5.90 | −0.04 | 0.52 |
| 6.00 | −0.14 | 0.17 |
| 6.10 | −0.14 | 0.01 |
| 6.20 | −0.02 | 0.07 |
| 6.30 | 0.23 | 0.26 |
| 6.40 | 0.50 | 0.44 |
| 6.50 | 0.59 | 0.47 |
| 6.60 | 0.45 | 0.36 |
| 6.70 | 0.24 | 0.21 |
| 6.80 | 0.20 | 0.09 |
| 6.90 | 0.37 | −0.03 |
| 7.00 | 0.57 | −0.14 |
| 7.10 | 0.51 | −0.26 |
| 7.20 | 0.20 | −0.38 |
| 7.30 | −0.04 | −0.43 |
| 7.40 | −0.06 | −0.42 |
| 7.50 | −0.04 | −0.40 |
| 7.60 | −0.10 | −0.37 |
| 7.70 | −0.18 | −0.33 |
| 7.80 | −0.19 | −0.25 |
| 7.90 | −0.10 | −0.15 |
| 8.00 | 0.01 | −0.07 |

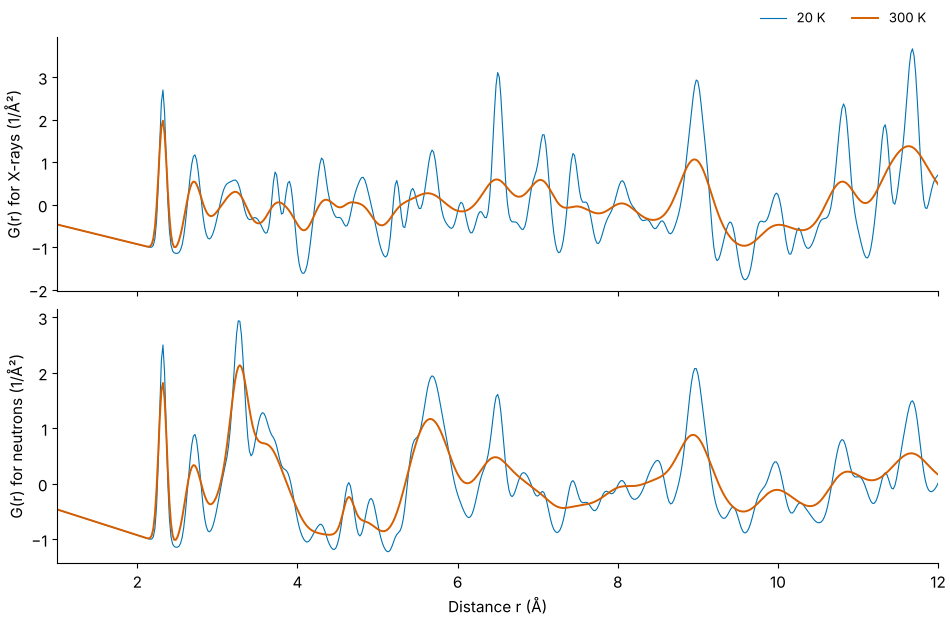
The reduced pair distribution function of S3 at 20 and 300 K, weighted for X-rays and for neutrons. The peaks' widths come from harmonic vibration alone, with no instrument's blur.

#### Kinetic energies and isotopes

An atom's kinetic energy K is half of its share of every mode's energy, and its mean force constant is its mass times its mean square angular frequency. K exceeds the classical 3kT/2 by an amount that, when hot, goes as the force constant over the mass, so among one element's sites the stiffest draws the heavy isotopes most. Modes too soft to count elsewhere are given their classical energy here. For a nominal isotope one unit heavier than the element's mean mass m, whether or not it has one, ln β = (K/kT − 3/2)/(m + 1), to first order in the mass. For the first site below at 300 K that is (40.824/25.852 − 1.5)/(35.45 + 1) = 2.17×10⁻³. Between two phases at equilibrium the difference of their 1000 ln β is the vibrational part of the fractionation, per thousand. In the heaviest elements the nucleus's size matters more.

| Element | Atoms | Nearest neighbour (Å) | K at 20 K (meV) | K at 300 K | K at 600 K | Force constant (N/m) | 1000 ln β at 300 K | At 600 K |
| --- | --- | --- | --- | --- | --- | --- | --- | --- |
| Cl | 2 | 2.650 | 14.367 | 40.824 | 78.591 | 58 | 2.17 | 0.55 |
| Cl | 2 | 2.315 | 18.794 | 42.372 | 79.395 | 104 | 3.81 | 0.98 |
| Cl | 2 | 2.648 | 14.260 | 40.859 | 78.610 | 59 | 2.21 | 0.56 |
| Cl | 2 | 2.325 | 17.189 | 41.993 | 79.202 | 93 | 3.41 | 0.87 |
| Cl | 2 | 2.318 | 18.246 | 42.247 | 79.331 | 101 | 3.68 | 0.94 |
| Cl | 2 | 2.718 | 13.204 | 40.577 | 78.466 | 51 | 1.91 | 0.48 |
| Cl | 2 | 2.320 | 18.562 | 42.279 | 79.347 | 101 | 3.72 | 0.95 |
| Cl | 2 | 2.731 | 12.608 | 40.397 | 78.374 | 46 | 1.72 | 0.43 |
| Cl | 2 | 2.306 | 19.282 | 42.605 | 79.518 | 111 | 4.06 | 1.04 |
| Cl | 2 | 2.325 | 17.358 | 42.033 | 79.222 | 94 | 3.45 | 0.88 |
| Pt | 1 | 2.315 | 14.840 | 41.706 | 79.060 | 470 | 0.58 | 0.15 |
| Pt | 1 | 2.306 | 14.981 | 41.740 | 79.079 | 476 | 0.58 | 0.15 |
| Pb | 2 | 2.650 | 6.240 | 39.211 | 77.774 | 72 | 0.08 | 0.02 |
| Pb | 2 | 2.731 | 6.143 | 39.160 | 77.748 | 63 | 0.07 | 0.02 |
| Pb | 2 | 2.648 | 6.242 | 39.265 | 77.801 | 81 | 0.09 | 0.02 |

### Limits

As a test, six supercells were drawn from the harmonic phonons' own distribution of displacements, with zero-point motion. This is the rms force that the harmonic constants miss in them, as a share of the whole, at the first of 100, 300 and 600 K where it passes 40%. A large share need not shift an element's mean frequency much.

| T (K) | All atoms of S3 | Cl | Pt | Pb |
| --- | --- | --- | --- | --- |
| 600 | 40% | 41% | 26% | 48% |

The motion is harmonic, so the peaks are symmetric. These values have no error bar of their own. With the force constants interpolated between the supercell's own wave vectors, S3 has imaginary modes down to 0.16i THz, which are left out of any sum that meets them. At q = (−1/14, −1/14, 2/7) in the conventional cell's reciprocal axes, interpolation gives 0.16i THz, and a supercell that holds that wave vector gives 0.26 THz. So that mode is an artefact of the interpolation. For Pb in S3 48% of the rms force isn't harmonic at 600 K, so that element's motion is rough from there. No separate long-range electric term is added to the phonons, so the splitting of longitudinal from transverse optical modes is missing at Γ and rough near it. The Pb–Cl shell has no clear end, as the next distance after 3.506 Å is 3.686 Å.
